# Simulated properties of Ho2Re3H18, polymorph S4

The nominal charges in Ho2Re3H18 are Ho +3, Re +4 and H -1. A structure search gave the polymorphs and their orderings their names. “The learned potential” is the interatomic potential of that search. Our DFT code, like VASP, is a plane-wave DFT code. r²SCAN+EpsX is a hybrid whose share of exact exchange is set by the crystal's calculated ε∞. These logs supplement a report on the compound, whose other calculations supply the inputs that aren't derived here.

S4, an ordered state, as relaxed in r²SCAN+rVV10 with no U, in fractional coordinates:
P1; a 4.728, b 8.417, c 9.230, α 74.6, β 88.2, γ 75.2
Ho 0.757 0.796 0.969
Ho 0.386 0.440 0.779
Ho 0.749 0.786 0.470
Ho 0.413 0.424 0.319
Re 0.894 0.391 0.065
Re 0.174 0.839 0.711
Re 0.524 0.117 0.584
Re 0.911 0.387 0.576
Re 0.209 0.826 0.222
Re 0.194 0.098 0.894
H 0.619 0.326 0.009
H 0.766 0.260 0.211
H 0.859 0.071 0.931
H 0.345 0.963 0.557
H 0.208 0.680 0.866
H 0.178 0.472 0.997
H 0.222 0.706 0.599
H 0.882 0.975 0.572
H 0.905 0.522 0.171
H 0.019 0.301 0.777
H 0.182 0.288 0.192
H 0.577 0.527 0.072
H 0.376 0.967 0.063
H 0.811 0.510 0.886
H 0.206 0.710 0.096
H 0.529 0.732 0.752
H 0.538 0.100 0.405
H 0.256 0.883 0.888
H 0.669 0.245 0.671
H 0.048 0.059 0.736
H 0.761 0.213 0.477
H 0.564 0.705 0.227
H 0.860 0.899 0.154
H 0.164 0.499 0.541
H 0.054 0.671 0.307
H 0.026 0.175 0.047
H 0.821 0.529 0.675
H 0.189 0.229 0.495
H 0.529 0.050 0.795
H 0.573 0.513 0.525
H 0.397 0.945 0.281
H 0.883 0.460 0.386
H 0.883 0.761 0.741
H 0.278 0.754 0.405
H 0.423 0.197 0.949
H 0.984 0.981 0.287
Ho has 11 to 14 H at 2.19–2.70 Å (uncounted ones from 2.65); Re has 7 or 8 H at 1.64–1.92 Å.
By those neighbours, the Ho polyhedra share corners and edges with one another and form a three-dimensional network; the Re polyhedra share corners and edges with one another and form chains. All the bonds between cations and anions together form a three-dimensional network.

A calculation below may use another cell or other axes, or relax the structure again.

## Magnetism of Ho2Re3H18, polymorph S4

These runs look for the magnetic ground state. They fix a Hubbard U, try several fillings of the open shells, and go on to compare spin orders where there are any to compare.

Starting structure, polymorph S4, from a relaxation in r²SCAN+rVV10 that was later run again
atoms  volume (Å³ an atom)
46     7.446

Our DFT code, linear response in r²SCAN+U, polymorph S4, in a first state, with U in = Ho 4.0 eV, Re 4.0 eV, cell repeated 2×1×1
Crystal: 92 atoms, lattice volume = 685.010 Å³
Ho (atom 36 and its equivalents): n₀ = 10.0019, χ₀ = -0.0198 eV⁻¹, χ = -0.0196 eV⁻¹, U = 0.548 eV
Ho (atom 37 and its equivalents): n₀ = 10.0047, χ₀ = -0.0205 eV⁻¹, χ = -0.0202 eV⁻¹, U = 0.682 eV
Ho (atom 38 and its equivalents): n₀ = 9.9986, χ₀ = -0.0191 eV⁻¹, χ = -0.0188 eV⁻¹, U = 0.659 eV
Ho (atom 39 and its equivalents): n₀ = 9.9993, χ₀ = -0.0186 eV⁻¹, χ = -0.0184 eV⁻¹, U = 0.570 eV
Re (atom 40 and its equivalents): n₀ = 6.1599, χ₀ = -0.4789 eV⁻¹, χ = -0.1916 eV⁻¹, U = 3.128 eV
Re (atom 41 and its equivalents): n₀ = 6.3009, χ₀ = -0.4798 eV⁻¹, χ = -0.1824 eV⁻¹, U = 3.389 eV
Re (atom 42 and its equivalents): n₀ = 6.3158, χ₀ = -0.4807 eV⁻¹, χ = -0.1819 eV⁻¹, U = 3.413 eV
Re (atom 43 and its equivalents): n₀ = 6.2617, χ₀ = -0.4589 eV⁻¹, χ = -0.1797 eV⁻¹, U = 3.383 eV
(the other sites' lines are left out, though they count in each element's mean)

Mean energy of the shell's filled levels (eV), polymorph S4, and the U at which r²SCAN+U meets HSE06: U in + (HSE06 − at U in) / (at U in + 1 − at U in)
element  measured from                      HSE06   at U in  at U in + 1  U (eV)
Ho       the mean of the filled H s levels  -1.829  -2.247   -2.813       3.26

Our DFT code, linear response in r²SCAN+U, polymorph S4, in the lowest state of the search below, with U in = Ho 3.26 eV, Re 3.29 eV, cell repeated 2×1×1
Crystal: 92 atoms, lattice volume = 685.010 Å³
Ho (atom 36 and its equivalents): n₀ = 10.0099, χ₀ = -0.0274 eV⁻¹, χ = -0.0266 eV⁻¹, U = 1.027 eV
Ho (atom 37 and its equivalents): n₀ = 10.0123, χ₀ = -0.0274 eV⁻¹, χ = -0.0265 eV⁻¹, U = 1.136 eV
Ho (atom 38 and its equivalents): n₀ = 10.0062, χ₀ = -0.0268 eV⁻¹, χ = -0.0260 eV⁻¹, U = 1.119 eV
Ho (atom 39 and its equivalents): n₀ = 10.0062, χ₀ = -0.0250 eV⁻¹, χ = -0.0244 eV⁻¹, U = 0.895 eV
Re (atom 40 and its equivalents): n₀ = 6.1504, χ₀ = -0.4847 eV⁻¹, χ = -0.1924 eV⁻¹, U = 3.132 eV
Re (atom 41 and its equivalents): n₀ = 6.2928, χ₀ = -0.4922 eV⁻¹, χ = -0.1840 eV⁻¹, U = 3.396 eV
Re (atom 42 and its equivalents): n₀ = 6.3099, χ₀ = -0.5022 eV⁻¹, χ = -0.1846 eV⁻¹, U = 3.421 eV
Re (atom 43 and its equivalents): n₀ = 6.2576, χ₀ = -0.4731 eV⁻¹, χ = -0.1815 eV⁻¹, U = 3.391 eV
(the other sites' lines are left out, though they count in each element's mean)

Mean energy of the shell's filled levels (eV), polymorph S4, and the U at which r²SCAN+U meets HSE06: U in + (HSE06 − at U in) / (at U in + 1 − at U in)
element  measured from                      HSE06   at U in  at U in + 1  U (eV)
Ho       the mean of the filled H s levels  -1.829  -1.763   -2.346       3.37

U by element, polymorph S4. The U used comes from the state before the last search, as the mean over that element's sites, and the last column is how far it moves when recalculated in that search's lowest state
element  U used (eV)  from              change (eV)
Ho       3.26         matched to HSE06  0.11
Re       3.29         linear response   0.01

Occupation-matrix control in r²SCAN+U, polymorph S4, Ho with 10 electrons: 48 of 48 starts converged, and the lowest 19 end within 1 meV an ion of each other.

above lowest (eV an ion)  gap (eV)  moments (μB)
0.0000                    1.52      Ho |m| 3.95 to 3.97 Re |m| 0.00 to 0.01

Occupation-matrix control in r²SCAN+U, polymorph S4, Re with 2 electrons on three of the cell's six Re ions, over which the whole cell's energy is shared, while the others start as they last ended: 12 of 12 starts converged, and the lowest 12 end within 1 meV an ion of each other
above lowest (eV an ion)  gap (eV)  moments (μB)
0.0000                    1.51      Ho |m| 3.95 to 3.97 Re |m| 0.00 to 0.01

Occupation-matrix control in r²SCAN+U, polymorph S4, Re with 4 electrons on three of the cell's six Re ions, over which the whole cell's energy is shared, while the others start as they last ended: 9 of 9 starts converged, and the lowest 9 end within 1 meV an ion of each other
above lowest (eV an ion)  gap (eV)  moments (μB)
0.0000                    1.51      Ho |m| 3.95 to 3.97 Re |m| 0.00 to 0.01

U-ramping in r²SCAN+U, polymorph S4
share of U  E (eV)         gap (eV)
0           -111195.69753  0.285
0.1         -111193.45146  0.356
0.2         -111191.22764  0.431
0.4         -111186.84194  0.62
0.6         -111182.53066  0.903
0.8         -111178.28085  1.183
1           -111174.08522  1.503

The routes to the ground state at that U, polymorph S4. Each is named for its start, which the run is free to leave. The fillings tried have the nominal charge's count of electrons, or one within an electron of it. Where none of them beat the state that the search began with, an element's lowest filling is that state's
route                          E (eV)         gap (eV)  moments (μB)
lowest of all                  -111174.09858  1.524     Ho +3.96,+3.95,+3.97,+3.97 Re -0.00,-0.00,-0.00,-0.01,-0.00,-0.00
each element's lowest filling  -111174.09858  1.524     Ho +3.96,+3.95,+3.97,+3.97 Re -0.00,-0.00,-0.00,-0.01,-0.00,-0.00
Our code's search              -111174.09795  1.521     Ho +3.96,-3.95,+3.96,-3.97 Re -0.00,-0.00,-0.00,+0.00,-0.00,-0.00
U-ramping                      -111174.08522  1.503     Ho +3.96,+3.95,+3.96,+3.96 Re -0.00,-0.00,-0.00,-0.01,-0.00,-0.00

Unlike fillings after relaxation of the cell and atoms in r²SCAN+U+D4, polymorph S4. The spin orders are calculated on filling 2
state      atoms  volume (Å³ an atom)  space group  E (eV)         gap (eV)  moments (μB)
filling 1  46     7.564                P1           -111177.00635  1.683     Ho +3.96,+3.95,+3.97,+3.96 Re -0.00,-0.00,-0.00,-0.01,-0.00,-0.00
filling 2  46     7.564                P1           -111177.00689  1.681     Ho +3.96,+3.95,+3.97,+3.96 Re -0.00,-0.00,-0.00,-0.01,-0.00,-0.00

The primitive cell to which the supercells and wavevectors below refer, and its spins, polymorph S4
a =   4.7361  -0.0068   0.0312  (Å; length 4.736)
b =   2.1456   8.2036  -0.0336  (Å; length 8.480)
c =   0.2743   2.4810   8.9394  (Å; length 9.281)
element  fractional position   moment (μB)
Ho       0.7565 0.7954 0.9755  +3.96
Ho       0.3787 0.4458 0.7766  +3.95
Ho       0.7570 0.7852 0.4720  +3.97
Ho       0.4035 0.4231 0.3196  +3.96

Collinear spin orders in r²SCAN+U, polymorph S4: the lowest 14 of 32, each against parallel spins in its own supercell (rows of the matrix on the primitive cell)
supercell    spins     above parallel (meV a primitive cell)  gap (eV)
100/020/001  ududdudu  -0.093                                 1.64
100/011/002  ududdudu  -0.072                                 1.64
100/010/001  udud      -0.056                                 1.65
100/020/001  uududdud  -0.024                                 1.64
100/020/001  uuuudddd  -0.016                                 1.64
100/020/001  uduududd  0.033                                  1.64
100/010/002  uuuuuduu  0.040                                  1.66
100/010/001  uduu      0.083                                  1.65
100/010/001  uudu      0.086                                  1.65
100/011/002  uuuddddu  0.110                                  1.64
100/010/002  uudddduu  0.155                                  1.66
200/010/001  uuuudddd  0.157                                  1.66
100/011/002  uuuudddd  0.189                                  1.64
101/011/002  uudddduu  0.202                                  1.65

The order that is called the lowest from here on, polymorph S4
udud in 100/010/001
It lies 0.037 meV a primitive cell above ududdudu in 100/020/001, and is taken because a near-tie goes to the earlier supercell in a fixed list, and to parallel spins.

Our DFT code, HSE06, polymorph S4, the lowest order, run in supercell 100/011/002
Crystal: 92 atoms, lattice volume = 695.891 Å³
Magnetization: 0.0000 μB (210.0000 up, 210.0000 down)
Absolute magnetization: 32.4618 μB (∫|ρ↑−ρ↓|, with the PAW one-centre terms)
E sigma→0 (E₀):  -222152.091341 eV

Our DFT code, HSE06, polymorph S4, a rival (ududdudu in 100/011/002), run in supercell 100/011/002
Crystal: 92 atoms, lattice volume = 695.891 Å³
Magnetization: 0.0000 μB (210.0000 up, 210.0000 down)
Absolute magnetization: 32.4706 μB (∫|ρ↑−ρ↓|, with the PAW one-centre terms)
E sigma→0 (E₀):  -222152.091382 eV

That rival above the lowest order, polymorph S4. It is the closest among the orders that fit one supercell with the lowest, kept their moments before the hybrid and differ from it in the fitted pairs' alignments. The hybrid's difference is rounded to a hundredth of a meV
functional  meV a primitive cell
r²SCAN+U    -0.016
HSE06       -0.020
other orders that lie below that rival in r²SCAN+U and weren't run in HSE06: 1, the nearest within 0.037 meV of the lowest

No Monte Carlo for polymorph S4, as the fit doesn't determine the couplings: it misses an order that is left out by over two fifths of the rms energy
range of the orders' energies, a spin, over k_B (K): 1.47

The lowest order after its own relaxation in r²SCAN+U+D4, polymorph S4
state         atoms  volume (Å³ an atom)  space group  E (eV)         gap (eV)  moments (μB)
lowest order  46     7.564                P1           -111177.00696  1.686     Ho +3.96,-3.95,+3.97,-3.96 Re +0.00,-0.00,+0.00,+0.00,-0.00,-0.00



Our DFT code, the lowest of the runs with spin–orbit coupling, polymorph S4. Fully relativistic potentials give this energy a zero of its own.
r²SCAN+U gives a shell that isn't half full too little orbital moment, in an f shell by several times, so its orbital and total moments here are unreliable
Magnetization: |M| = 0.0025 μB,  M = (-0.0011, +0.0019, +0.0012) μB
E sigma→0 (E₀):  -110942.724708 eV
--- Hubbard shell moments (per corrected site; Tr N in electrons; μ in μ_B) ---
  shell 0 (Ho): Tr N=10.0104  μ_S=(-0.7657, -2.9898, +2.3591)  μ_L=(-0.2112, -0.8165, +0.6471)  μ=(-0.9768, -3.8063, +3.0062)
  shell 1 (Ho): Tr N=10.0102  μ_S=(+0.7659, +2.9903, -2.3596)  μ_L=(+0.2106, +0.8185, -0.6484)  μ=(+0.9765, +3.8088, -3.0080)
  shell 2 (Ho): Tr N=10.0060  μ_S=(-0.7661, -2.9924, +2.3607)  μ_L=(-0.2089, -0.8200, +0.6424)  μ=(-0.9751, -3.8123, +3.0031)
  shell 3 (Ho): Tr N=10.0045  μ_S=(+0.7663, +2.9933, -2.3617)  μ_L=(+0.2072, +0.8175, -0.6463)  μ=(+0.9735, +3.8108, -3.0080)
  shell 4 (Re): Tr N=6.1338  μ_S=(-0.0009, -0.0020, +0.0019)  μ_L=(-0.0001, -0.0016, +0.0003)  μ=(-0.0009, -0.0036, +0.0022)
  (the other shells' lines are left out)

Our DFT code, high-frequency dielectric tensor by linear response in HSE06, polymorph S4, and the hybrid's share of exact exchange
  7.143   -0.121   -0.067
 -0.121    7.024   -0.101
 -0.066   -0.102    6.672
3 / trace = 3 / 20.839 = 0.144
Our DFT code warned that the k-mesh looks too coarse for this response.

On the structure relaxed in r2SCAN+EpsX+D4, polymorph S4 (46 atoms, P1, 7.444 Å³ an atom). The gaps are between the points of a coarse k-mesh, and so are upper limits
method and order                E (eV)         gap (eV)  net moment (μB)  moments (μB)
r2SCAN+EpsX+D4, lowest order    -111177.07929  2.399     0.0              Ho +3.96,-3.95,+3.97,-3.97 Re -0.00,-0.00,-0.00,+0.00,+0.00,-0.00
r2SCAN+EpsX+D4, parallel spins  -111177.07896  2.38      16.0             Ho +3.96,+3.95,+3.97,+3.97 Re -0.00,-0.00,-0.00,-0.01,-0.00,-0.00
HSE06+D4, lowest order          -111082.76927  2.239     0.0              Ho +3.96,-3.95,+3.96,-3.96 Re -0.00,-0.00,-0.00,+0.00,+0.00,-0.00

The lowest order's own cell after that relaxation, and its moments over 0.3 μB, polymorph S4
a =   4.7218   0.0010   0.0307  (Å; length 4.722)
b =   2.1525   8.1520  -0.0162  (Å; length 8.431)
c =   0.2770   2.4837   8.8890  (Å; length 9.234)
element  fractional position   moment (μB)
Ho       0.7556 0.7955 0.9707  +3.96
Ho       0.3794 0.4429 0.7776  -3.95
Ho       0.7503 0.7862 0.4712  +3.97
Ho       0.4107 0.4234 0.3195  -3.97

### Limits

An order is the lowest only among the collinear ones that were tried, and on the one state of the open shells that they started from. Any temperature is for classical spins with fitted couplings. For an open f shell that isn't half filled, those leave out the shell's large anisotropy, and the temperature is no prediction.

## Thermal expansion and heat capacity of polymorph S4

The phonons here are calculated in the learned interatomic potential that was used for the structure search.

A harmonic crystal doesn't expand. A real one does because its frequencies change with strain, so that straining it can lower the phonons' free energy at the cost of some elastic energy. Two routes are taken. The first expands to first order about the static structure, which gives every direction. The second finds the least of the free energy over several volumes, which also gives the bulk modulus against temperature, but it keeps the static shape of the cell at each volume. Neither includes the change of frequency that the phonons' own amplitudes bring.

### Polymorph S4

The structure (P1, 46 atoms) was taken from DFT and relaxed again in the learned potential, since phonons need a structure at rest in the forces that are used. Its volume went from 7.439 to 7.379 Å³ per atom, a change of −0.8%, and the furthest that an atom moved within the cell was 0.165 Å. The conventional cell is then a = 4.717, b = 8.394 and c = 9.219 Å, with α = 74.4°, β = 88.6° and γ = 75.2°.

The force constants come from moving each of the 46 atoms of the primitive cell by ±0.02 Å along three axes, in a supercell of 690 atoms whose shortest repeat is 18.2 Å. On a mesh of 10×6×6 wave vectors, which avoids Γ, the frequencies reach 65.16 THz and average 28.32 THz. The lowest is 0.33 THz, so none is imaginary.

The mesh's modes are spread as follows, per atom of the crystal. Each mode is divided among the elements by their shares of its kinetic energy.

| Frequency (THz) | All | H | Ho | Re |
| --- | --- | --- | --- | --- |
| 0.00 to 2.17 | 0.1539 | 0.0039 | 0.1028 | 0.0471 |
| 2.17 to 4.34 | 0.4114 | 0.0107 | 0.1459 | 0.2547 |
| 4.34 to 6.52 | 0.0870 | 0.0027 | 0.0085 | 0.0758 |
| 6.52 to 8.69 | 0.0217 | 0.0207 | 0.0005 | 0.0006 |
| 8.69 to 10.86 | 0.0536 | 0.0506 | 0.0010 | 0.0020 |
| 10.86 to 13.03 | 0.0810 | 0.0792 | 0.0007 | 0.0012 |
| 13.03 to 15.20 | 0.0926 | 0.0914 | 0.0004 | 0.0009 |
| 15.20 to 17.38 | 0.0988 | 0.0980 | 0.0002 | 0.0006 |
| 17.38 to 19.55 | 0.0973 | 0.0966 | 0.0002 | 0.0005 |
| 19.55 to 21.72 | 0.1430 | 0.1420 | 0.0002 | 0.0008 |
| 21.72 to 23.89 | 0.1505 | 0.1497 | 0.0001 | 0.0007 |
| 23.89 to 26.07 | 0.1400 | 0.1392 | 0.0001 | 0.0007 |
| 26.07 to 28.24 | 0.1470 | 0.1465 | 0.0001 | 0.0004 |
| 28.24 to 30.41 | 0.1700 | 0.1696 | 0.0001 | 0.0003 |
| 30.41 to 32.58 | 0.1304 | 0.1300 | 0.0001 | 0.0004 |
| 32.58 to 34.75 | 0.1304 | 0.1299 | 0.0000 | 0.0005 |
| 34.75 to 36.93 | 0.0217 | 0.0217 | 0.0000 | 0.0001 |
| 36.93 to 39.10 | 0.0435 | 0.0432 | 0.0000 | 0.0003 |
| 39.10 to 41.27 | 0.0435 | 0.0434 | 0.0000 | 0.0001 |
| 43.44 to 45.61 | 0.0304 | 0.0303 | 0.0000 | 0.0002 |
| 45.61 to 47.79 | 0.0565 | 0.0562 | 0.0000 | 0.0003 |
| 47.79 to 49.96 | 0.0217 | 0.0216 | 0.0000 | 0.0001 |
| 49.96 to 52.13 | 0.0426 | 0.0424 | 0.0000 | 0.0002 |
| 52.13 to 54.30 | 0.0443 | 0.0442 | 0.0000 | 0.0001 |
| 54.30 to 56.47 | 0.0652 | 0.0648 | 0.0000 | 0.0004 |
| 56.47 to 58.65 | 0.0870 | 0.0862 | 0.0000 | 0.0008 |
| 58.65 to 60.82 | 0.1739 | 0.1733 | 0.0000 | 0.0006 |
| 60.82 to 62.99 | 0.1739 | 0.1733 | 0.0000 | 0.0006 |
| 62.99 to 65.16 | 0.0870 | 0.0867 | 0.0000 | 0.0003 |

#### Heat capacity and entropy

With x = hν/kT, a mode adds k·x²eˣ/(eˣ − 1)² to the heat capacity, k[x/(eˣ − 1) − ln(1 − e⁻ˣ)] to the entropy, and hν/2 + kT ln(1 − e⁻ˣ) to the free energy. These are averaged over the mesh, and given per atom. The mean square frequency is 1210.66 THz², which corresponds to a Debye temperature of (h/k)·√(5⟨ν²⟩/3) = 2156 K.

| T (K) | Free energy (meV) | Energy (meV) | Entropy (k) | Cv (k) | Cv (J/(g K)) |
| --- | --- | --- | --- | --- | --- |
| 0 | 175.66 | 175.66 | 0.0000 | 0.0000 | 0.0000 |
| 30 | 175.61 | 175.79 | 0.0700 | 0.1631 | 0.0344 |
| 40 | 175.52 | 175.97 | 0.1302 | 0.2586 | 0.0545 |
| 50 | 175.38 | 176.23 | 0.1970 | 0.3401 | 0.0717 |
| 75 | 174.78 | 177.13 | 0.3641 | 0.4815 | 0.1016 |
| 100 | 173.83 | 178.27 | 0.5160 | 0.5744 | 0.1212 |
| 125 | 172.56 | 179.59 | 0.6527 | 0.6521 | 0.1376 |
| 150 | 171.02 | 181.08 | 0.7782 | 0.7280 | 0.1536 |
| 200 | 167.16 | 184.56 | 1.0092 | 0.8873 | 0.1872 |
| 250 | 162.35 | 188.74 | 1.2251 | 1.0535 | 0.2222 |
| 300 | 156.62 | 193.63 | 1.4316 | 1.2164 | 0.2566 |
| 350 | 150.02 | 199.21 | 1.6308 | 1.3698 | 0.2889 |
| 400 | 142.58 | 205.42 | 1.8231 | 1.5117 | 0.3189 |
| 450 | 134.32 | 212.22 | 2.0088 | 1.6417 | 0.3463 |
| 500 | 125.27 | 219.55 | 2.1880 | 1.7603 | 0.3713 |
| 600 | 104.94 | 235.63 | 2.5277 | 1.9658 | 0.4146 |
| 700 | 81.78 | 253.32 | 2.8438 | 2.1337 | 0.4501 |
| 800 | 55.99 | 272.31 | 3.1379 | 2.2699 | 0.4788 |
| 900 | 27.75 | 292.37 | 3.4119 | 2.3802 | 0.5021 |
| 1000 | −2.76 | 313.28 | 3.6675 | 2.4697 | 0.5209 |

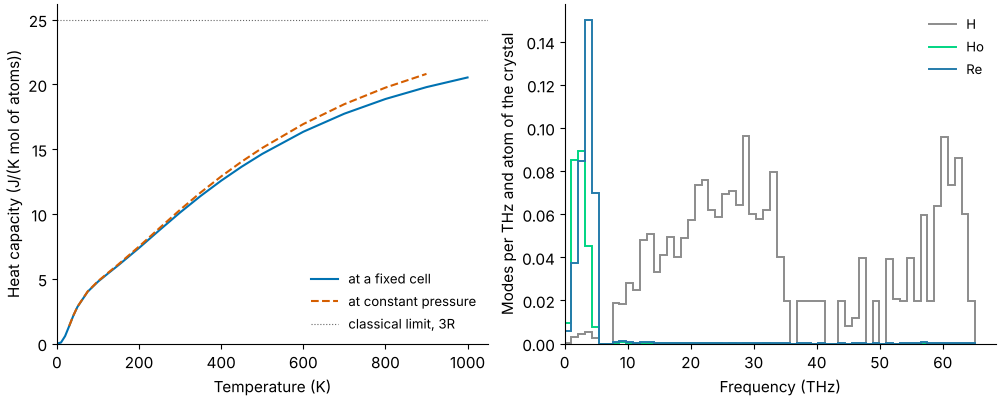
The lattice's heat capacity in S4 (left), and the density of the phonons from which it comes, divided among the elements by their shares of each mode's kinetic energy (right). The curve at constant pressure ends before the strain from warming passes 1.7% in the mean or 3% in one direction.

#### Stiffness

The cell was strained by ±0.6% in each of the six Voigt directions, with shears as engineering strains, and its atoms were relaxed each time. x, y and z are the Cartesian axes in which the conventional cell's unit vectors are a = (1.000, 0.000, −0.004), b = (0.256, 0.967, 0.002), c = (0.028, 0.269, 0.963). Stresses are in GPa, and positive in tension.

| Strain | xx | yy | zz | yz | xz | xy | Energy (meV/atom) | Largest shift (Å) |
| --- | --- | --- | --- | --- | --- | --- | --- | --- |
| +xx | 0.871 | 0.357 | 0.274 | 0.003 | 0.018 | 0.007 | 0.123 | 0.028 |
| −xx | −0.907 | −0.366 | −0.285 | −0.002 | −0.023 | −0.010 | 0.126 | 0.028 |
| +yy | 0.352 | 0.942 | 0.308 | 0.019 | −0.078 | 0.005 | 0.133 | 0.015 |
| −yy | −0.370 | −0.980 | −0.321 | −0.021 | 0.083 | −0.010 | 0.136 | 0.015 |
| +zz | 0.272 | 0.310 | 0.899 | −0.004 | −0.041 | −0.005 | 0.126 | 0.021 |
| −zz | −0.289 | −0.320 | −0.923 | 0.003 | 0.036 | 0.004 | 0.128 | 0.025 |
| +yz | 0.003 | 0.018 | −0.006 | 0.297 | 0.039 | −0.008 | 0.042 | 0.011 |
| −yz | −0.003 | −0.023 | 0.001 | −0.295 | −0.040 | 0.012 | 0.042 | 0.021 |
| +xz | 0.005 | −0.095 | −0.028 | 0.046 | 0.165 | 0.004 | 0.025 | 0.055 |
| −xz | −0.027 | 0.076 | 0.039 | −0.039 | −0.210 | −0.020 | 0.030 | 0.022 |
| +xy | 0.008 | 0.005 | −0.005 | −0.009 | 0.016 | 0.222 | 0.032 | 0.031 |
| −xy | −0.011 | −0.012 | 0.003 | 0.012 | −0.014 | −0.220 | 0.032 | 0.038 |

Each column of the stiffness is the difference between two such stresses over 0.012. So C₁₁ = (0.871 − (−0.907))/0.012 = 148.2 GPa. Making the matrix symmetric and giving it the relaxed structure's symmetry changes no entry by more than 0.5 GPa.

| C (GPa) | xx | yy | zz | yz | xz | xy |
| --- | --- | --- | --- | --- | --- | --- |
| xx | 148.2 | 60.2 | 46.7 | 0.4 | 3.0 | 1.5 |
| yy | 60.2 | 160.2 | 52.5 | 3.4 | −13.8 | 1.3 |
| zz | 46.7 | 52.5 | 151.8 | −0.6 | −6.0 | −0.7 |
| yz | 0.4 | 3.4 | −0.6 | 49.3 | 6.8 | −1.7 |
| xz | 3.0 | −13.8 | −6.0 | 6.8 | 31.2 | 2.2 |
| xy | 1.5 | 1.3 | −0.7 | −1.7 | 2.2 | 36.8 |

Its least eigenvalue is 25.9 GPa, so it resists every strain. Its inverse is the compliance S, and one over the sum of S's upper left nine entries is the static bulk modulus under even pressure, 85.2 GPa.

#### Grüneisen parameters

The force constants were calculated again in each of the twelve strained cells. A mode with eigenvector e and angular frequency ω then has γᵢ = −⟨e|∂D/∂εᵢ|e⟩/(2ω²) = −∂ln ω/∂εᵢ, where D is the dynamical matrix, and its volume parameter is the mean of γ along x, y and z. The optical modes at Γ are these. Modes within 0.005 THz share their mean. No separate long-range electric term is added to the phonons, so the splitting of longitudinal from transverse optical modes is missing at Γ and rough near it.

| Mode | THz | Mostly | γ xx | γ yy | γ zz | γ volume |
| --- | --- | --- | --- | --- | --- | --- |
| 4 | 1.13 | Ho 66% | 1.20 | 7.89 | 8.27 | 5.79 |
| 5 | 1.28 | Ho 69% | 15.04 | 13.72 | −14.75 | 4.67 |
| 6 | 1.89 | Ho 89% | 3.17 | 0.05 | 2.65 | 1.96 |
| 7 | 1.99 | Ho 74% | 1.92 | 2.30 | 1.58 | 1.93 |
| 8 | 2.04 | Ho 68% | 2.43 | 1.83 | 1.53 | 1.93 |
| 9 | 2.25 | Ho 60% | 1.80 | 1.53 | 1.45 | 1.59 |
| 10 | 2.30 | Re 54% | 1.01 | 1.85 | 1.14 | 1.33 |
| 11 | 2.39 | Re 53% | 3.07 | 1.16 | 1.08 | 1.77 |
| 12 | 2.42 | Re 57% | 1.49 | 1.34 | 0.91 | 1.25 |
| 13 | 2.71 | Ho 62% | 1.83 | 1.69 | 0.75 | 1.42 |
| 14 | 2.79 | Re 49% | 2.17 | 1.64 | 1.44 | 1.75 |
| 15 | 2.96 | Re 55% | 0.60 | 2.22 | 0.97 | 1.26 |
| 16 | 3.03 | Re 61% | 2.36 | 2.21 | 1.19 | 1.92 |
| 17 | 3.12 | Ho 59% | 1.21 | 1.63 | 1.17 | 1.33 |
| 18 | 3.30 | Re 53% | 1.16 | 1.46 | 1.65 | 1.43 |
| 19 | 3.41 | Re 82% | 1.07 | 1.74 | 1.43 | 1.41 |
| 20 | 3.55 | Re 59% | 1.10 | 2.10 | 1.10 | 1.43 |
| 21 | 3.62 | Re 73% | 1.57 | 0.72 | 1.64 | 1.31 |
| 22 | 3.76 | Re 67% | 0.24 | 1.00 | 1.41 | 0.89 |
| 23 | 3.83 | Re 81% | 0.95 | 1.21 | 1.49 | 1.22 |
| 24 | 4.00 | Re 59% | 0.84 | 1.66 | 0.89 | 1.13 |
| 25 | 4.08 | Re 64% | 0.72 | 1.47 | 1.43 | 1.21 |
| 26 | 4.33 | Re 92% | 0.70 | 0.92 | 1.53 | 1.05 |
| 27 | 4.44 | Re 89% | 0.94 | 1.32 | 1.10 | 1.12 |
| 28 | 4.65 | Re 82% | 0.81 | 1.34 | 2.03 | 1.39 |
| 29 | 5.24 | Re 96% | 0.81 | 2.39 | 0.74 | 1.31 |
| 30 | 5.32 | Re 92% | 0.51 | 1.52 | 0.66 | 0.90 |
| 31 | 7.99 | H 96% | 3.56 | 3.20 | −5.32 | 0.48 |
| 32 | 8.74 | H 91% | −0.33 | −0.23 | 0.71 | 0.05 |
| 33 | 9.98 | H 96% | 0.10 | −1.61 | −1.76 | −1.09 |
| 34 | 10.69 | H 97% | 0.75 | 1.28 | 0.42 | 0.82 |
| 35 | 11.47 | H 96% | −0.84 | 1.49 | 1.21 | 0.62 |
| 36 | 12.36 | H 98% | 1.67 | 0.19 | 1.26 | 1.04 |
| 37 | 12.55 | H 99% | 1.84 | 0.83 | 1.06 | 1.25 |
| 38 | 13.12 | H 98% | −0.80 | 0.99 | 1.65 | 0.62 |
| 39 | 13.62 | H 98% | 0.52 | 0.88 | 1.21 | 0.87 |
| 40 | 13.81 | H 99% | 0.45 | 1.55 | 1.07 | 1.02 |
| 41 | 14.85 | H 99% | 0.57 | 1.63 | 0.69 | 0.96 |
| 42 | 15.41 | H 99% | 1.48 | 0.72 | 1.05 | 1.08 |
| 43 | 15.57 | H 99% | 1.42 | 1.27 | 1.36 | 1.35 |
| 44 | 16.63 | H 99% | 0.41 | 1.74 | 1.83 | 1.33 |
| 45 | 16.66 | H 100% | 0.55 | 1.36 | 1.78 | 1.23 |
| 46 | 17.25 | H 99% | 0.52 | 1.50 | 0.83 | 0.95 |
| 47 | 17.62 | H 99% | 0.90 | 0.52 | 0.83 | 0.75 |
| 48 | 18.17 | H 99% | 0.74 | 0.33 | 0.94 | 0.67 |
| 49 | 18.66 | H 99% | 0.35 | 1.06 | 1.38 | 0.93 |
| 50 | 19.31 | H 99% | −0.08 | 2.75 | 0.51 | 1.06 |
| 51 | 19.54 | H 99% | 0.91 | 0.93 | 1.16 | 1.00 |
| 52 | 20.08 | H 99% | 0.13 | 2.32 | 0.89 | 1.11 |
| 53 | 20.33 | H 99% | 0.11 | 0.22 | 0.33 | 0.22 |
| 54 | 20.49 | H 99% | 0.51 | 0.59 | 0.61 | 0.57 |
| 55 | 20.72 | H 99% | 0.56 | 1.69 | 0.50 | 0.92 |
| 56 | 21.07 | H 100% | 0.18 | 0.68 | 0.70 | 0.52 |
| 57 | 21.24 | H 99% | 0.19 | 0.34 | 0.25 | 0.26 |
| 58 | 21.77 | H 99% | 1.25 | 0.52 | 0.48 | 0.75 |
| 59 | 22.08 | H 99% | 0.98 | 0.64 | 1.00 | 0.87 |
| 60 | 22.66 | H 100% | 0.29 | 1.41 | 1.18 | 0.96 |
| 61 | 22.83 | H 99% | 0.61 | 0.91 | 1.06 | 0.86 |
| 62 | 23.11 | H 99% | −0.27 | 0.85 | 0.90 | 0.49 |
| 63 | 23.41 | H 100% | 0.59 | 0.57 | 1.18 | 0.78 |
| 64 | 23.71 | H 99% | 0.53 | 0.78 | 0.78 | 0.70 |
| 65 | 24.31 | H 99% | 0.29 | 0.90 | 0.84 | 0.67 |
| 66 | 24.74 | H 99% | 0.00 | 0.38 | 0.58 | 0.32 |
| 67 | 25.00 | H 100% | 0.30 | 0.32 | 0.24 | 0.29 |
| 68 | 25.16 | H 99% | 0.83 | 0.75 | 0.92 | 0.84 |
| 69 | 25.67 | H 100% | 0.42 | 0.96 | 0.79 | 0.72 |
| 70 | 25.98 | H 99% | 0.63 | 0.74 | 0.78 | 0.72 |
| 71 | 26.09 | H 100% | 0.76 | 0.70 | 0.88 | 0.78 |
| 72 | 26.71 | H 99% | 0.52 | 0.41 | 0.67 | 0.53 |
| 73 | 26.79 | H 100% | 0.57 | 0.53 | 0.74 | 0.61 |
| 74 | 27.07 | H 100% | 0.13 | 0.17 | 0.85 | 0.39 |
| 75 | 27.59 | H 100% | 0.60 | 0.67 | 0.27 | 0.51 |
| 76 | 27.96 | H 100% | 0.99 | 0.32 | 0.44 | 0.59 |
| 77 | 28.17 | H 100% | 0.38 | 0.43 | 0.68 | 0.50 |
| 78 | 28.26 | H 100% | 0.63 | 1.16 | 0.77 | 0.85 |
| 79 | 28.75 | H 100% | 0.37 | 0.34 | 0.45 | 0.39 |
| 80 | 28.91 | H 100% | 0.33 | 0.60 | 0.81 | 0.58 |
| 81 | 29.26 | H 100% | 0.21 | 1.28 | 0.37 | 0.62 |
| 82 | 29.40 | H 100% | 0.57 | 0.71 | 0.63 | 0.63 |
| 83 | 29.51 | H 100% | 0.55 | 0.90 | 0.15 | 0.53 |
| 84 | 29.76 | H 100% | 0.65 | 0.58 | 0.17 | 0.47 |
| 85 | 30.07 | H 100% | 0.59 | 0.30 | 0.38 | 0.42 |
| 86 | 31.13 | H 99% | 0.46 | 1.12 | 0.45 | 0.68 |
| 87 | 31.27 | H 100% | 0.61 | 1.30 | 0.22 | 0.71 |
| 88 | 31.38 | H 100% | 0.52 | 0.66 | 0.27 | 0.49 |
| 89 | 31.59 | H 99% | 0.57 | 1.14 | 0.83 | 0.85 |
| 90 | 32.18 | H 100% | 0.37 | 0.20 | 0.17 | 0.25 |
| 91 | 32.29 | H 100% | 0.46 | 0.39 | 0.51 | 0.45 |
| 92 | 33.00 | H 100% | 0.43 | 0.21 | 0.39 | 0.34 |
| 93 | 33.27 | H 100% | 0.50 | 0.19 | 0.41 | 0.37 |
| 94 | 33.48 | H 99% | 0.80 | 1.32 | 0.24 | 0.79 |
| 95 | 33.62 | H 99% | 1.02 | 0.66 | 0.07 | 0.58 |
| 96 | 34.41 | H 100% | 1.01 | 0.29 | 0.43 | 0.58 |
| 97 | 34.73 | H 99% | 0.81 | 1.69 | 1.20 | 1.23 |
| 98 | 35.53 | H 100% | 0.27 | 1.39 | 0.13 | 0.59 |
| 99 | 37.91 | H 99% | 1.03 | 0.92 | 0.62 | 0.86 |
| 100 | 38.71 | H 99% | 0.22 | 0.46 | 1.77 | 0.82 |
| 101 | 39.54 | H 100% | 0.87 | 0.88 | 0.42 | 0.72 |
| 102 | 40.26 | H 100% | 0.39 | 0.83 | 0.45 | 0.56 |
| 103 | 44.10 | H 100% | 0.21 | 0.29 | 0.42 | 0.31 |
| 104 | 45.88 | H 99% | −0.13 | 0.25 | 0.79 | 0.30 |
| 105 | 46.76 | H 99% | 1.25 | 0.27 | −0.05 | 0.49 |
| 106 | 47.22 | H 99% | 0.42 | 0.70 | 0.27 | 0.46 |
| 107 | 49.06 | H 100% | 0.53 | 0.99 | 0.24 | 0.59 |
| 108 | 51.09 | H 100% | 0.00 | 0.46 | −0.13 | 0.11 |
| 109 | 52.09 | H 99% | −0.09 | 0.36 | 0.77 | 0.35 |
| 110 | 53.15 | H 100% | 0.70 | 0.48 | −0.02 | 0.39 |
| 111 | 53.98 | H 100% | 0.92 | −0.83 | 0.04 | 0.04 |
| 112 | 54.38 | H 100% | 0.31 | 0.01 | 0.47 | 0.26 |
| 113 | 55.23 | H 100% | 0.75 | 0.22 | 0.05 | 0.34 |
| 114 | 56.27 | H 99% | 0.27 | 0.22 | 0.03 | 0.18 |
| 115 | 56.60 | H 99% | 0.35 | 0.17 | 0.61 | 0.38 |
| 116 | 56.87 | H 99% | 0.30 | 0.18 | 0.37 | 0.28 |
| 117 | 57.09 | H 99% | 0.35 | 0.22 | 0.38 | 0.32 |
| 118 | 57.62 | H 99% | 0.22 | 0.16 | 0.29 | 0.22 |
| 119 | 59.14 | H 100% | 0.32 | 0.31 | 0.23 | 0.29 |
| 120 | 59.21 | H 99% | 0.14 | 0.28 | 0.19 | 0.21 |
| 121 | 59.43 | H 99% | 0.61 | 0.23 | 0.21 | 0.35 |
| 122 | 59.69 | H 99% | 0.51 | 0.28 | 0.12 | 0.30 |
| 123 | 60.10 | H 100% | 0.16 | 0.19 | 0.55 | 0.30 |
| 124 | 60.29 | H 100% | 0.35 | 0.17 | 0.21 | 0.25 |
| 125 | 60.31 | H 100% | 0.25 | 0.18 | 0.35 | 0.26 |
| 126 | 60.50 | H 100% | 0.29 | 0.29 | 0.21 | 0.27 |
| 127 | 60.99 | H 100% | 0.12 | 0.26 | 0.27 | 0.22 |
| 128 | 61.49 | H 100% | 0.17 | 0.45 | 0.28 | 0.30 |
| 129 | 61.85 | H 100% | 0.20 | 0.22 | 0.13 | 0.18 |
| 130 | 61.87 | H 100% | 0.35 | 0.20 | 0.17 | 0.24 |
| 131 | 62.14 | H 100% | 0.18 | 0.25 | 0.22 | 0.22 |
| 132 | 62.21 | H 100% | 0.44 | 0.10 | 0.16 | 0.24 |
| 133 | 62.36 | H 100% | 0.12 | 0.30 | 0.23 | 0.22 |
| 134 | 62.72 | H 100% | 0.13 | 0.31 | 0.20 | 0.22 |
| 135 | 63.07 | H 100% | 0.46 | 0.26 | 0.10 | 0.28 |
| 136 | 63.36 | H 100% | 0.28 | 0.22 | 0.08 | 0.19 |
| 137 | 63.64 | H 100% | 0.41 | 0.08 | 0.19 | 0.23 |
| 138 | 65.15 | H 100% | 0.00 | 0.15 | 0.76 | 0.30 |

Over the whole mesh, with the branches numbered by frequency at each wave vector:

| Branch | Range (THz) | Mean γ | Its standard deviation | Heat capacity at 300 K (k) | Mostly |
| --- | --- | --- | --- | --- | --- |
| 1 | 0.33 to 1.30 | 2.78 | 0.76 | 0.998 | Ho 73% |
| 2 | 0.35 to 1.68 | 2.11 | 0.73 | 0.996 | Ho 65% |
| 3 | 0.58 to 1.89 | 1.87 | 1.01 | 0.995 | Ho 62% |
| 4 | 1.11 to 2.00 | 1.91 | 0.81 | 0.994 | Ho 65% |
| 5 | 1.31 to 2.09 | 1.83 | 0.58 | 0.993 | Ho 67% |
| 6 | 1.73 to 2.20 | 1.75 | 0.27 | 0.992 | Ho 69% |
| 7 | 1.86 to 2.29 | 1.69 | 0.31 | 0.991 | Ho 70% |
| 8 | 1.94 to 2.47 | 1.56 | 0.31 | 0.989 | Ho 67% |
| 9 | 2.08 to 2.59 | 1.52 | 0.32 | 0.988 | Ho 60% |
| 10 | 2.17 to 2.65 | 1.57 | 0.31 | 0.987 | Ho 58% |
| 11 | 2.32 to 2.75 | 1.58 | 0.31 | 0.986 | Ho 57% |
| 12 | 2.44 to 2.92 | 1.44 | 0.25 | 0.985 | Ho 49% |
| 13 | 2.60 to 3.02 | 1.39 | 0.24 | 0.983 | Re 53% |
| 14 | 2.75 to 3.16 | 1.36 | 0.22 | 0.981 | Re 58% |
| 15 | 2.88 to 3.31 | 1.45 | 0.23 | 0.980 | Re 66% |
| 16 | 3.00 to 3.36 | 1.43 | 0.18 | 0.978 | Re 66% |
| 17 | 3.12 to 3.47 | 1.39 | 0.14 | 0.977 | Re 65% |
| 18 | 3.23 to 3.56 | 1.35 | 0.13 | 0.976 | Re 69% |
| 19 | 3.38 to 3.60 | 1.29 | 0.12 | 0.974 | Re 70% |
| 20 | 3.47 to 3.70 | 1.27 | 0.15 | 0.973 | Re 72% |
| 21 | 3.58 to 3.79 | 1.23 | 0.12 | 0.972 | Re 74% |
| 22 | 3.69 to 3.84 | 1.22 | 0.13 | 0.970 | Re 73% |
| 23 | 3.82 to 3.98 | 1.16 | 0.10 | 0.968 | Re 76% |
| 24 | 3.90 to 4.08 | 1.20 | 0.10 | 0.967 | Re 80% |
| 25 | 4.03 to 4.23 | 1.18 | 0.07 | 0.964 | Re 80% |
| 26 | 4.14 to 4.37 | 1.13 | 0.06 | 0.962 | Re 80% |
| 27 | 4.30 to 4.55 | 1.18 | 0.07 | 0.959 | Re 82% |
| 28 | 4.58 to 4.76 | 1.34 | 0.06 | 0.955 | Re 81% |
| 29 | 4.76 to 5.24 | 1.17 | 0.12 | 0.949 | Re 92% |
| 30 | 5.12 to 5.35 | 0.99 | 0.12 | 0.944 | Re 94% |
| 31 | 7.98 to 8.72 | 0.45 | 0.09 | 0.864 | H 95% |
| 32 | 8.66 to 8.96 | 0.29 | 0.19 | 0.850 | H 92% |
| 33 | 9.98 to 10.25 | −0.99 | 0.37 | 0.809 | H 96% |
| 34 | 10.32 to 11.50 | 0.76 | 0.51 | 0.780 | H 97% |
| 35 | 11.51 to 12.11 | 0.86 | 0.18 | 0.747 | H 97% |
| 36 | 11.91 to 12.41 | 1.07 | 0.11 | 0.736 | H 98% |
| 37 | 12.26 to 12.83 | 0.86 | 0.29 | 0.723 | H 98% |
| 38 | 12.87 to 13.35 | 0.62 | 0.18 | 0.701 | H 98% |
| 39 | 13.39 to 14.03 | 0.76 | 0.15 | 0.681 | H 98% |
| 40 | 13.69 to 14.43 | 0.81 | 0.14 | 0.670 | H 99% |
| 41 | 14.51 to 14.99 | 1.14 | 0.07 | 0.641 | H 99% |
| 42 | 15.01 to 15.46 | 1.27 | 0.11 | 0.623 | H 99% |
| 43 | 15.17 to 15.77 | 0.91 | 0.11 | 0.615 | H 99% |
| 44 | 15.74 to 16.63 | 1.14 | 0.11 | 0.587 | H 99% |
| 45 | 16.56 to 16.79 | 1.60 | 0.16 | 0.572 | H 99% |
| 46 | 16.83 to 17.36 | 0.92 | 0.10 | 0.552 | H 99% |
| 47 | 17.42 to 17.82 | 0.78 | 0.06 | 0.537 | H 99% |
| 48 | 18.09 to 18.45 | 0.84 | 0.11 | 0.513 | H 99% |
| 49 | 18.46 to 18.71 | 0.85 | 0.11 | 0.503 | H 99% |
| 50 | 19.26 to 19.37 | 1.00 | 0.05 | 0.477 | H 99% |
| 51 | 19.39 to 19.78 | 0.91 | 0.07 | 0.468 | H 99% |
| 52 | 19.98 to 20.32 | 1.03 | 0.13 | 0.449 | H 99% |
| 53 | 20.29 to 20.56 | 0.47 | 0.10 | 0.441 | H 99% |
| 54 | 20.48 to 20.76 | 0.68 | 0.21 | 0.432 | H 99% |
| 55 | 20.70 to 20.98 | 0.64 | 0.23 | 0.426 | H 99% |
| 56 | 20.90 to 21.29 | 0.55 | 0.08 | 0.417 | H 99% |
| 57 | 21.23 to 21.66 | 0.38 | 0.09 | 0.408 | H 99% |
| 58 | 21.67 to 22.01 | 0.73 | 0.04 | 0.394 | H 99% |
| 59 | 22.08 to 22.30 | 0.75 | 0.10 | 0.383 | H 99% |
| 60 | 22.33 to 22.70 | 0.87 | 0.12 | 0.373 | H 99% |
| 61 | 22.56 to 22.89 | 0.81 | 0.06 | 0.368 | H 99% |
| 62 | 22.92 to 23.17 | 0.48 | 0.04 | 0.358 | H 100% |
| 63 | 23.24 to 23.44 | 0.71 | 0.07 | 0.350 | H 99% |
| 64 | 23.71 to 23.91 | 0.83 | 0.05 | 0.336 | H 100% |
| 65 | 24.09 to 24.29 | 0.61 | 0.06 | 0.327 | H 99% |
| 66 | 24.46 to 24.74 | 0.39 | 0.06 | 0.314 | H 100% |
| 67 | 24.76 to 25.02 | 0.35 | 0.04 | 0.307 | H 100% |
| 68 | 25.17 to 25.53 | 0.81 | 0.05 | 0.295 | H 99% |
| 69 | 25.58 to 25.77 | 0.73 | 0.05 | 0.287 | H 99% |
| 70 | 25.78 to 25.99 | 0.70 | 0.05 | 0.282 | H 100% |
| 71 | 25.92 to 26.28 | 0.77 | 0.05 | 0.277 | H 100% |
| 72 | 26.21 to 26.74 | 0.57 | 0.02 | 0.266 | H 100% |
| 73 | 26.51 to 26.84 | 0.58 | 0.02 | 0.263 | H 100% |
| 74 | 27.05 to 27.16 | 0.48 | 0.07 | 0.252 | H 100% |
| 75 | 27.45 to 27.72 | 0.42 | 0.04 | 0.242 | H 100% |
| 76 | 27.87 to 28.02 | 0.52 | 0.06 | 0.234 | H 100% |
| 77 | 27.99 to 28.18 | 0.64 | 0.05 | 0.231 | H 100% |
| 78 | 28.18 to 28.39 | 0.71 | 0.05 | 0.227 | H 100% |
| 79 | 28.64 to 28.75 | 0.45 | 0.05 | 0.218 | H 100% |
| 80 | 28.75 to 28.99 | 0.58 | 0.02 | 0.214 | H 100% |
| 81 | 29.00 to 29.26 | 0.60 | 0.02 | 0.210 | H 100% |
| 82 | 29.10 to 29.40 | 0.61 | 0.02 | 0.207 | H 100% |
| 83 | 29.24 to 29.54 | 0.55 | 0.02 | 0.204 | H 100% |
| 84 | 29.45 to 29.75 | 0.52 | 0.05 | 0.201 | H 100% |
| 85 | 30.09 to 30.31 | 0.50 | 0.03 | 0.189 | H 100% |
| 86 | 31.09 to 31.17 | 0.67 | 0.04 | 0.173 | H 99% |
| 87 | 31.25 to 31.33 | 0.82 | 0.06 | 0.170 | H 99% |
| 88 | 31.38 to 31.52 | 0.39 | 0.05 | 0.168 | H 100% |
| 89 | 31.56 to 31.63 | 0.85 | 0.02 | 0.165 | H 100% |
| 90 | 32.16 to 32.19 | 0.22 | 0.02 | 0.156 | H 100% |
| 91 | 32.29 to 32.37 | 0.46 | 0.01 | 0.154 | H 100% |
| 92 | 33.01 to 33.18 | 0.34 | 0.01 | 0.142 | H 100% |
| 93 | 33.23 to 33.30 | 0.38 | 0.01 | 0.140 | H 100% |
| 94 | 33.48 to 33.55 | 0.76 | 0.02 | 0.136 | H 99% |
| 95 | 33.61 to 33.67 | 0.61 | 0.02 | 0.135 | H 99% |
| 96 | 34.41 to 34.45 | 0.57 | 0.01 | 0.124 | H 100% |
| 97 | 34.69 to 34.74 | 1.24 | 0.01 | 0.120 | H 99% |
| 98 | 35.53 to 35.58 | 0.60 | 0.01 | 0.110 | H 100% |
| 99 | 37.88 to 37.92 | 0.86 | 0.00 | 0.086 | H 99% |
| 100 | 38.41 to 38.71 | 0.82 | 0.00 | 0.080 | H 99% |
| 101 | 39.50 to 39.68 | 0.74 | 0.01 | 0.072 | H 100% |
| 102 | 40.28 to 40.51 | 0.55 | 0.01 | 0.065 | H 100% |
| 103 | 44.09 to 44.11 | 0.32 | 0.01 | 0.043 | H 99% |
| 104 | 45.46 to 45.88 | 0.26 | 0.02 | 0.036 | H 99% |
| 105 | 46.77 to 47.03 | 0.49 | 0.01 | 0.031 | H 99% |
| 106 | 47.21 to 47.31 | 0.47 | 0.01 | 0.030 | H 99% |
| 107 | 49.03 to 49.13 | 0.58 | 0.00 | 0.024 | H 100% |
| 108 | 51.05 to 51.15 | 0.10 | 0.01 | 0.019 | H 100% |
| 109 | 52.03 to 52.14 | 0.35 | 0.01 | 0.017 | H 99% |
| 110 | 53.13 to 53.18 | 0.37 | 0.01 | 0.015 | H 100% |
| 111 | 53.97 to 54.01 | 0.06 | 0.01 | 0.013 | H 100% |
| 112 | 54.32 to 54.42 | 0.26 | 0.00 | 0.013 | H 100% |
| 113 | 55.22 to 55.30 | 0.33 | 0.01 | 0.011 | H 100% |
| 114 | 56.27 to 56.42 | 0.22 | 0.03 | 0.010 | H 99% |
| 115 | 56.48 to 56.66 | 0.35 | 0.02 | 0.010 | H 99% |
| 116 | 56.87 to 57.06 | 0.26 | 0.02 | 0.009 | H 99% |
| 117 | 57.09 to 57.38 | 0.29 | 0.02 | 0.009 | H 99% |
| 118 | 57.58 to 57.75 | 0.25 | 0.02 | 0.008 | H 99% |
| 119 | 59.14 to 59.30 | 0.28 | 0.00 | 0.007 | H 100% |
| 120 | 59.22 to 59.43 | 0.20 | 0.01 | 0.007 | H 100% |
| 121 | 59.43 to 59.57 | 0.34 | 0.01 | 0.007 | H 100% |
| 122 | 59.70 to 60.09 | 0.30 | 0.01 | 0.006 | H 99% |
| 123 | 60.10 to 60.19 | 0.31 | 0.01 | 0.006 | H 100% |
| 124 | 60.27 to 60.34 | 0.24 | 0.00 | 0.006 | H 100% |
| 125 | 60.32 to 60.46 | 0.27 | 0.01 | 0.006 | H 100% |
| 126 | 60.50 to 60.69 | 0.24 | 0.02 | 0.006 | H 100% |
| 127 | 60.97 to 61.32 | 0.22 | 0.00 | 0.005 | H 100% |
| 128 | 61.47 to 61.54 | 0.30 | 0.00 | 0.005 | H 100% |
| 129 | 61.61 to 61.85 | 0.26 | 0.03 | 0.005 | H 100% |
| 130 | 61.86 to 61.95 | 0.18 | 0.02 | 0.005 | H 100% |
| 131 | 62.07 to 62.17 | 0.22 | 0.01 | 0.005 | H 100% |
| 132 | 62.12 to 62.24 | 0.24 | 0.01 | 0.005 | H 100% |
| 133 | 62.35 to 62.39 | 0.22 | 0.00 | 0.005 | H 100% |
| 134 | 62.65 to 62.72 | 0.22 | 0.00 | 0.004 | H 100% |
| 135 | 63.01 to 63.08 | 0.27 | 0.00 | 0.004 | H 100% |
| 136 | 63.16 to 63.36 | 0.23 | 0.02 | 0.004 | H 100% |
| 137 | 63.51 to 63.63 | 0.19 | 0.03 | 0.004 | H 100% |
| 138 | 65.13 to 65.16 | 0.30 | 0.00 | 0.003 | H 100% |

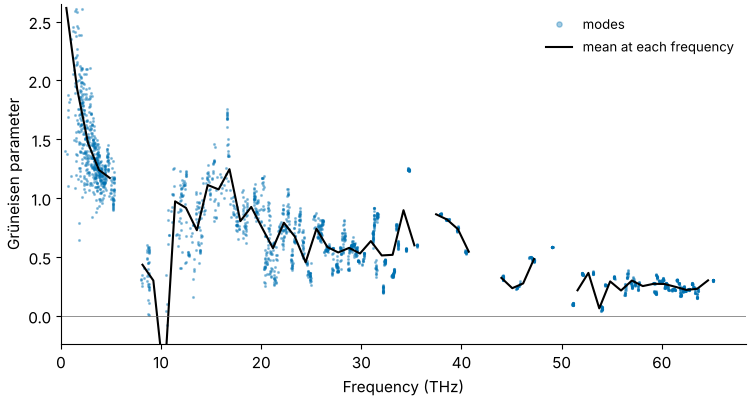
The volume Grüneisen parameters of 2,500 modes of S4 picked at random from the mesh, of which 30 lie outside the plot. A positive one softens as the crystal swells. Modes with a negative one hold 1.6% of the heat capacity at 300 K.

#### Expansion to first order

Warming at a fixed cell builds up a thermal pressure, positive in compression, whose slope with temperature is Σ c·γᵢ/V over the modes, where c is a mode's heat capacity. Letting the cell yield turns that into α = S·Σ c·γ/V. At 300 K, Cv = 1.2164 k per atom and V = 7.379 Å³ per atom, so Cv/V = 2.2759 MPa/K.

| Direction | γ, weighted by heat capacity | Thermal pressure's slope (MPa/K) | α (10⁻⁶/K) |
| --- | --- | --- | --- |
| xx | 1.246 | 2.836 | 9.44 |
| yy | 1.261 | 2.871 | 17.33 |
| zz | 0.807 | 1.836 | 5.15 |
| yz | −0.204 | −0.464 | −17.39 |
| xz | 0.537 | 1.223 | 50.31 |
| xy | 0.171 | 0.389 | 5.82 |

The first three add up to a volume coefficient of 31.9×10⁻⁶/K, and the shears are engineering strains. The tensor's principal values are −19.8, 18.3, 33.5×10⁻⁶/K. Zero-point motion alone swells the static cell by 2.12% in volume. The heat capacity at constant pressure adds T·V·α·C·α, which is 0.0253 k per atom at 300 K.

| T (K) | γ = αBV/Cv | α along a (10⁻⁶/K) | along b | along c | α volume | Volume over the static one (%) | Cp (J/(K mol of atoms)) |
| --- | --- | --- | --- | --- | --- | --- | --- |
| 30 | 2.183 | 3.09 | 5.19 | −1.18 | 7.81 | 2.125 | 1.359 |
| 40 | 1.966 | 4.35 | 6.87 | −0.84 | 11.16 | 2.134 | 2.156 |
| 50 | 1.849 | 5.28 | 8.14 | −0.47 | 13.80 | 2.147 | 2.839 |
| 75 | 1.704 | 6.68 | 10.24 | 0.06 | 18.01 | 2.187 | 4.027 |
| 100 | 1.619 | 7.42 | 11.57 | 0.22 | 20.41 | 2.235 | 4.813 |
| 125 | 1.549 | 7.87 | 12.60 | 0.37 | 22.17 | 2.289 | 5.475 |
| 150 | 1.485 | 8.17 | 13.52 | 0.60 | 23.72 | 2.346 | 6.124 |
| 200 | 1.368 | 8.58 | 15.24 | 1.29 | 26.65 | 2.472 | 7.489 |
| 250 | 1.272 | 8.91 | 16.83 | 2.11 | 29.41 | 2.612 | 8.917 |
| 300 | 1.196 | 9.24 | 18.25 | 2.92 | 31.93 | 2.766 | 10.324 |
| 350 | 1.136 | 9.57 | 19.47 | 3.67 | 34.16 | 2.931 | 11.657 |
| 400 | 1.088 | 9.91 | 20.51 | 4.32 | 36.10 | 3.107 | 12.897 |
| 450 | 1.049 | 10.23 | 21.38 | 4.89 | 37.79 | 3.292 | 14.042 |
| 500 | 1.016 | 10.53 | 22.11 | 5.39 | 39.26 | 3.484 | 15.094 |
| 600 | 0.965 | 11.08 | 23.24 | 6.19 | 41.63 | 3.889 | 16.939 |
| 700 | 0.927 | 11.55 | 24.04 | 6.80 | 43.43 | 4.315 | 18.476 |
| 800 | 0.899 | 11.93 | 24.63 | 7.27 | 44.81 | 4.757 | 19.751 |
| 900 | 0.878 | 12.25 | 25.06 | 7.64 | 45.89 | 5.210 | 20.812 |

Under 30 K the mesh is too coarse for the few modes that count. By 1000 K the strain from warming has passed 1.7% in the mean or 3% in one direction, and a theory of first order gives no value.

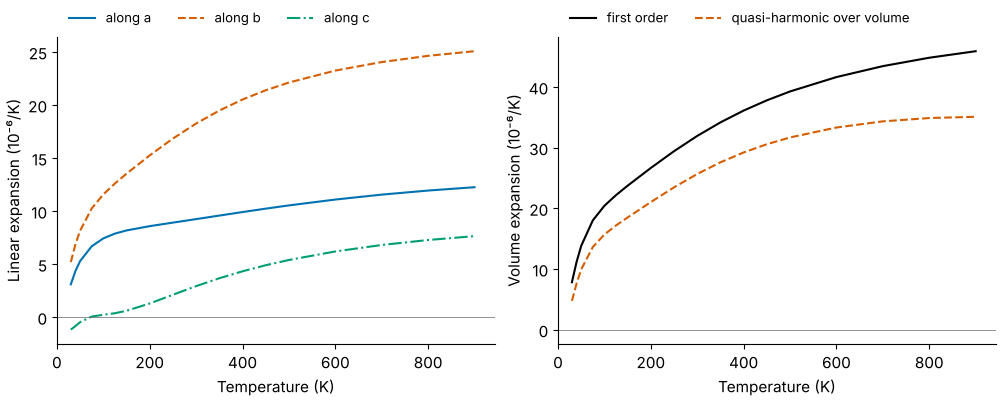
The coefficients of thermal expansion of S4, along the conventional cell's axes to first order (left) and of its volume (right). The first-order curves end before the strain from warming passes 1.7% in the mean or 3% in one direction. The quasi-harmonic curve ends where its least free energy leaves the volumes in the fit, or at 1,000 K.

#### The quasi-harmonic approximation over volume

At each of these volumes the cell's shape and the atoms were relaxed in the static potential, and the phonons were calculated again. Energies are in meV per atom, the static one being measured from the static minimum.

| Change (%) | Volume (Å³/atom) | Static energy | Static pressure (GPa) | Lowest mode (THz) | Mean (THz) | Phonons' free energy at 0 K | 300 K | 600 K | 900 K | In the fit |
| --- | --- | --- | --- | --- | --- | --- | --- | --- | --- | --- |
| −3.5 | 7.121 | 2.57 | 3.287 | 0.34 | 28.797 | 178.64 | 160.42 | 110.20 | 34.76 | yes |
| −2.0 | 7.231 | 0.82 | 1.805 | 0.34 | 28.596 | 177.39 | 158.86 | 108.08 | 31.95 | yes |
| −1.0 | 7.305 | 0.20 | 0.877 | 0.33 | 28.451 | 176.49 | 157.70 | 106.45 | 29.78 | yes |
| 0.0 | 7.379 | 0.00 | 0.000 | 0.33 | 28.316 | 175.66 | 156.62 | 104.94 | 27.75 | yes |
| 1.0 | 7.453 | 0.19 | −0.829 | 0.33 | 28.182 | 174.83 | 155.52 | 103.37 | 25.65 | yes |
| 2.0 | 7.527 | 0.63 | −1.451 | 0.32 | 28.071 | 174.14 | 154.79 | 102.49 | 24.55 | yes |
| 3.5 | 7.637 | 2.01 | −2.528 | 0.31 | 27.882 | 172.97 | 153.32 | 100.48 | 21.88 | yes |
| 5.0 | 7.748 | 4.10 | −3.502 | 0.30 | 27.702 | 171.85 | 151.90 | 98.52 | 19.28 | yes |
| 7.0 | 7.895 | 7.87 | −4.671 | 0.29 | 27.477 | 170.45 | 150.11 | 96.04 | 15.97 | no |
| 9.5 | 8.080 | 13.99 | −5.919 | 0.27 | 27.205 | 168.77 | 147.82 | 92.75 | 11.54 | no |

Modes that are imaginary or under 0.1 THz are left out of the sums, and take their entropy with them. So the fit uses the longest run of volumes round the static one in which a real lowest mode keeps a third of its frequency, the share that is left out changes by under 0.05%, the cell relaxed, and the results lie on smooth curves.

The static energy is fitted by a third-order Birch–Murnaghan curve, which gives the calculated pressures within 0.11 GPa, and the phonons' free energy by a parabola, which misses it at 300 K by at most 0.137 meV per atom. Their sum F is least at the equilibrium volume. There B = V·∂²F/∂V², α = (∂s/∂V)/B with s the entropy, and Cp = Cv + T·V·B·α².

| T (K) | Volume (Å³/atom) | B (GPa) | α volume (10⁻⁶/K) | The same to first order | Cp (J/(K mol of atoms)) |
| --- | --- | --- | --- | --- | --- |
| 0 | 7.5472 | 76.9 | 0.0 | 0.0 | 0.000 |
| 50 | 7.5486 | 77.0 | 9.9 | 13.8 | 2.911 |
| 75 | 7.5510 | 77.1 | 13.6 | 18.0 | 4.074 |
| 100 | 7.5538 | 77.2 | 15.7 | 20.4 | 4.842 |
| 125 | 7.5568 | 77.2 | 17.2 | 22.2 | 5.496 |
| 150 | 7.5602 | 77.3 | 18.5 | 23.7 | 6.141 |
| 200 | 7.5677 | 77.5 | 21.0 | 26.6 | 7.505 |
| 250 | 7.5760 | 77.6 | 23.5 | 29.4 | 8.927 |
| 300 | 7.5855 | 77.8 | 25.7 | 31.9 | 10.321 |
| 350 | 7.5955 | 77.9 | 27.6 | 34.2 | 11.633 |
| 400 | 7.6063 | 78.0 | 29.2 | 36.1 | 12.847 |
| 450 | 7.6178 | 78.2 | 30.6 | 37.8 | 13.962 |
| 500 | 7.6295 | 78.3 | 31.7 | 39.3 | 14.980 |
| 600 | 7.6544 | 78.6 | 33.3 | 41.6 | 16.750 |
| 700 | 7.6805 | 78.8 | 34.3 | 43.4 | 18.202 |
| 800 | 7.7071 | 79.2 | 34.9 | 44.8 | 19.385 |
| 900 | 7.7341 | 79.5 | 35.1 | 45.9 | 20.347 |

By 1000 K the least free energy has left the volumes in the fit, and no value is given.

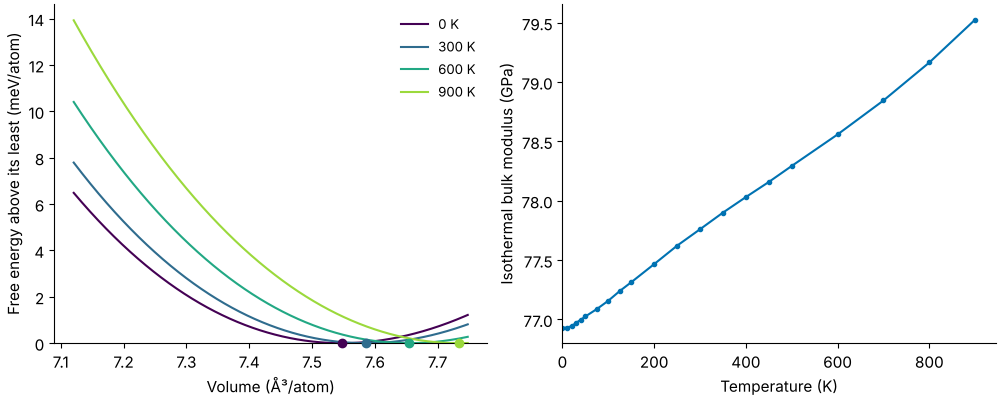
The fitted quasi-harmonic free energy of S4 against volume, each curve measured from its own lowest value, with a dot on each minimum that lies inside the range (left). The bulk modulus is the curvature at the minimum (right).

#### Error bars

A repeat of S4 in a supercell of 368 atoms had atoms that moved by 0.25 Å under one sign of the xz strain and 0.03 Å under the other, and so fell into another minimum, so it gives no value, and the results are sensitive to those settings.

The fit over volume was repeated without an outer volume.

| Fit | B (GPa) | α volume (10⁻⁶/K) |
| --- | --- | --- |
| All volumes | 77.76 | 25.65 |
| Without the smallest | 81.33 | 24.19 |
| Without the largest | 74.96 | 24.25 |

| Value | Source | Arithmetic | Change |
| --- | --- | --- | --- |
| Volume expansion, first order (10⁻⁶/K) | the two theories | 25.65 − 31.93 | −6.28 |
| Volume expansion, quasi-harmonic over volume (10⁻⁶/K) | the two theories | 31.93 − 25.65 | 6.28 |
| Volume expansion, quasi-harmonic over volume (10⁻⁶/K) | the fit's range | 24.19 − 25.65 | −1.46 |
| Grüneisen parameter, αBV/Cv | the two theories | −6.28 × 0.0375, which is BV/Cv in 10⁶ K | −0.24 |
| Cp (J/(K mol of atoms)) | the expansion's bar | 2 × 6.28/71.62 × 0.21, which is Cp − Cv; 71.62 is the sum of the principal expansions without their signs | 0.04 |
| Bulk modulus, quasi-harmonic over volume (GPa) | the fit's range | 81.33 − 77.76 | 3.57 |

A value's bar is the root of the sum of the squares of its changes, and at least one in the last place that is printed.

### The polymorph's values

| At 300 K | Value | Error bar | The bar covers |
| --- | --- | --- | --- |
| Volume expansion, first order (10⁻⁶/K) | 31.9 | ±6.3 | the two theories |
| Volume expansion, quasi-harmonic over volume (10⁻⁶/K) | 25.7 | ±6.4 | the two theories; the fit's range |
| Grüneisen parameter, αBV/Cv | 1.20 | ±0.24 | the two theories |
| Cp (J/(K mol of atoms)) | 10.32 | ±0.04 | the expansion's bar |
| Vibrational entropy (J/(K mol of atoms)) | 11.90 | not calculated | nothing |
| Static bulk modulus (GPa) | 85.2 | not calculated | nothing |
| Bulk modulus, quasi-harmonic over volume (GPa) | 77.8 | ±3.6 | the fit's range |
| Cp (J/(g K)) | 0.262 | ±0.001 | the expansion's bar |
| Debye temperature of the hot limit, from the mean square frequency (K) | 2156 | not calculated | nothing |

The linear expansion of S4 at 300 K, to first order and in 10⁻⁶/K, is:

| Run | Along a | Along b | Along c | Least principal value | Middle | Greatest |
| --- | --- | --- | --- | --- | --- | --- |
| Main | 9.2 | 18.2 | 2.9 | −19.8 | 18.3 | 33.5 |

As a test, six supercells were drawn from the harmonic phonons' own distribution of displacements, with zero-point motion. This is the rms force that the harmonic constants miss in them, as a share of the whole, at the first of 100, 300 and 600 K where it passes 40%. A large share need not shift an element's mean frequency much.

| T (K) | All atoms of S4 | H | Ho | Re |
| --- | --- | --- | --- | --- |
| 100 | 35% | 35% | 50% | 35% |
| 600 | 48% | 50% | 69% | 40% |

No bar covers anharmonicity beyond the quasi-harmonic level or the functional's error. A repeat of S4 in a supercell of 368 atoms had atoms that moved by 0.25 Å under one sign of the xz strain and 0.03 Å under the other, and so fell into another minimum, so it gives no value, and the results are sensitive to those settings. In S4 48% of the rms force at 600 K isn't harmonic, so its values at that temperature and above are rough. For Ho in S4 50% of the rms force isn't harmonic at 100 K, so that element's motion is rough from there. No separate long-range electric term is added to the phonons, so the splitting of longitudinal from transverse optical modes is missing at Γ and rough near it. Values above room temperature assume that the phase survives.

The quasi-harmonic bulk modulus rises on warming here, which is suspect. The scan over volume keeps the shape of least static energy at each volume, and not that of least free energy. In another structure, where that was tested by freeing all six strains, it had left the expansion above 300 K too low. So the quasi-harmonic values are rough, most of all when hot.

## Powder patterns and thermal motion of polymorph S4

DFT here is VASP in r²SCAN+rVV10.

The phonons here are calculated in the learned interatomic potential that was used for the structure search.

A powder pattern is how a laboratory would recognise the phase. The lines' places follow from the cell by Bragg's law, λ = 2d sin θ, and their strengths from the structure factor F = Σ f·exp(−2π² g·U·g)·exp(2πi g·r), summed over the atoms. Here g is the reciprocal vector of length 1/d, r an atom's place, U its tensor of mean square displacements, and f its scattering strength. For X-rays f starts at the atomic number and falls with sin θ/λ, and for neutrons it's a fixed length, which doesn't grow with the atomic number. Both come from standard tables for neutral, natural atoms. The wavelength is set to λ = 1.5406 Å (copper Kα₁) throughout.

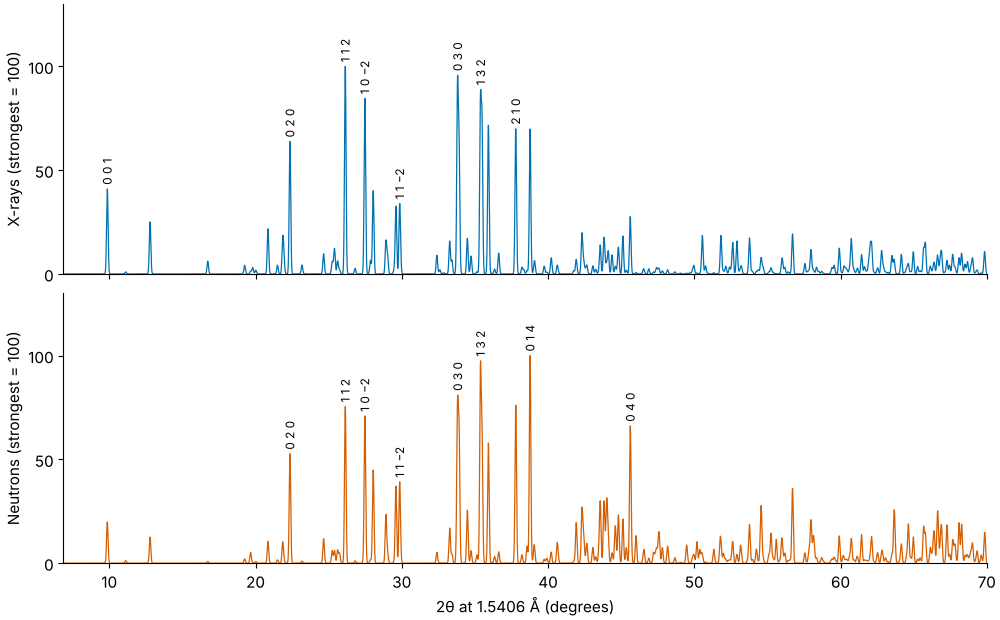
The calculated powder pattern of S4, for X-rays (top) and neutrons (bottom). Lines are given a full width of 0.12°, and some strong peaks are labelled, in the conventional cell of S4, by the reflection that adds the most at their top.

### Polymorph S4

DFT's static cell, in P1, has a = 4.728, b = 8.417 and c = 9.230 Å, with α = 74.6°, β = 88.2° and γ = 75.2°. The thermal strain comes from the learned potential's phonons in twelve strained cells. To first order it is the elastic compliance times Σ E·γ/V, where E is a mode's energy with its zero-point part, γ its Grüneisen tensor and V the volume. At 300 K that gives 0.80%, 1.27% and 0.70% along a, b and c. The cell then has a = 4.766, b = 8.524 and c = 9.296 Å, with α = 74.5°, β = 87.1° and γ = 75.1°, which is 2.8% larger in volume. The fractional coordinates are left as DFT's.

#### Thermal motion

An atom of mass m has U = Σ E·e·e*/(m·ω²), averaged over the mesh's wave vectors and summed over the branches, where E is a mode's energy with its zero-point part and e the atom's part of its eigenvector. These come from the learned potential's harmonic phonons, on a mesh of 10×6×6. A finite mesh misses a little of the longest waves' motion. At 300 K the distinct sites have the following, in Å², with B = 8π²U for the mean.

| Element and Wyckoff letter | x | y | z | Least U | Middle | Greatest | Mean U | B |
| --- | --- | --- | --- | --- | --- | --- | --- | --- |
| H a | 0.6191 | 0.3261 | 0.0086 | 0.0133 | 0.0365 | 0.0558 | 0.0352 | 2.78 |
| H a | 0.7657 | 0.2597 | 0.2115 | 0.0134 | 0.0252 | 0.0512 | 0.0299 | 2.36 |
| H a | 0.8589 | 0.0712 | 0.9314 | 0.0132 | 0.0263 | 0.0347 | 0.0247 | 1.95 |
| H a | 0.3454 | 0.9626 | 0.5567 | 0.0130 | 0.0184 | 0.0483 | 0.0266 | 2.10 |
| H a | 0.2076 | 0.6796 | 0.8664 | 0.0125 | 0.0274 | 0.0405 | 0.0268 | 2.12 |
| H a | 0.1781 | 0.4723 | 0.9966 | 0.0132 | 0.0320 | 0.0661 | 0.0371 | 2.93 |
| H a | 0.2220 | 0.7062 | 0.5992 | 0.0117 | 0.0334 | 0.0436 | 0.0296 | 2.33 |
| H a | 0.8821 | 0.9747 | 0.5723 | 0.0136 | 0.0228 | 0.0355 | 0.0240 | 1.89 |
| H a | 0.9051 | 0.5215 | 0.1706 | 0.0122 | 0.0342 | 0.0445 | 0.0303 | 2.39 |
| H a | 0.0192 | 0.3011 | 0.7766 | 0.0127 | 0.0234 | 0.0628 | 0.0330 | 2.60 |
| H a | 0.1822 | 0.2880 | 0.1922 | 0.0139 | 0.0266 | 0.0511 | 0.0305 | 2.41 |
| H a | 0.5772 | 0.5275 | 0.0723 | 0.0129 | 0.0305 | 0.0406 | 0.0280 | 2.21 |
| H a | 0.3760 | 0.9667 | 0.0633 | 0.0132 | 0.0222 | 0.0285 | 0.0213 | 1.68 |
| H a | 0.8112 | 0.5097 | 0.8860 | 0.0127 | 0.0363 | 0.0623 | 0.0371 | 2.93 |
| H a | 0.2060 | 0.7103 | 0.0961 | 0.0139 | 0.0259 | 0.0305 | 0.0234 | 1.85 |
| H a | 0.5289 | 0.7316 | 0.7522 | 0.0131 | 0.0352 | 0.0386 | 0.0290 | 2.29 |
| H a | 0.5384 | 0.1003 | 0.4046 | 0.0136 | 0.0279 | 0.0376 | 0.0264 | 2.08 |
| H a | 0.2561 | 0.8834 | 0.8882 | 0.0148 | 0.0174 | 0.0403 | 0.0241 | 1.91 |
| H a | 0.6685 | 0.2446 | 0.6708 | 0.0140 | 0.0195 | 0.0388 | 0.0241 | 1.90 |
| H a | 0.0477 | 0.0595 | 0.7362 | 0.0152 | 0.0193 | 0.0788 | 0.0378 | 2.98 |
| H a | 0.7605 | 0.2132 | 0.4765 | 0.0133 | 0.0289 | 0.0416 | 0.0279 | 2.21 |
| H a | 0.5636 | 0.7054 | 0.2268 | 0.0136 | 0.0363 | 0.0522 | 0.0340 | 2.69 |
| H a | 0.8600 | 0.8988 | 0.1544 | 0.0137 | 0.0281 | 0.0465 | 0.0294 | 2.32 |
| H a | 0.1637 | 0.4995 | 0.5412 | 0.0123 | 0.0301 | 0.0364 | 0.0263 | 2.08 |
| H a | 0.0542 | 0.6707 | 0.3073 | 0.0125 | 0.0266 | 0.0677 | 0.0356 | 2.81 |
| H a | 0.0256 | 0.1746 | 0.0467 | 0.0132 | 0.0223 | 0.0466 | 0.0274 | 2.16 |
| H a | 0.8212 | 0.5291 | 0.6748 | 0.0120 | 0.0267 | 0.0577 | 0.0322 | 2.54 |
| H a | 0.1888 | 0.2294 | 0.4947 | 0.0130 | 0.0222 | 0.0358 | 0.0237 | 1.87 |
| H a | 0.5287 | 0.0501 | 0.7952 | 0.0155 | 0.0177 | 0.0316 | 0.0216 | 1.70 |
| H a | 0.5733 | 0.5131 | 0.5252 | 0.0127 | 0.0296 | 0.0496 | 0.0306 | 2.42 |
| H a | 0.3973 | 0.9455 | 0.2815 | 0.0139 | 0.0301 | 0.0429 | 0.0290 | 2.29 |
| H a | 0.8835 | 0.4600 | 0.3859 | 0.0127 | 0.0302 | 0.0451 | 0.0293 | 2.32 |
| H a | 0.8831 | 0.7609 | 0.7414 | 0.0122 | 0.0276 | 0.0614 | 0.0337 | 2.66 |
| H a | 0.2783 | 0.7542 | 0.4050 | 0.0119 | 0.0322 | 0.1377 | 0.0606 | 4.78 |
| H a | 0.4233 | 0.1973 | 0.9485 | 0.0125 | 0.0241 | 0.0354 | 0.0240 | 1.89 |
| H a | 0.9840 | 0.9806 | 0.2872 | 0.0136 | 0.0369 | 0.0573 | 0.0359 | 2.84 |
| Ho a | 0.7571 | 0.7960 | 0.9691 | 0.0066 | 0.0080 | 0.0103 | 0.0083 | 0.65 |
| Ho a | 0.3863 | 0.4403 | 0.7788 | 0.0072 | 0.0083 | 0.0184 | 0.0113 | 0.89 |
| Ho a | 0.7487 | 0.7859 | 0.4700 | 0.0077 | 0.0101 | 0.0175 | 0.0117 | 0.93 |
| Ho a | 0.4127 | 0.4235 | 0.3190 | 0.0077 | 0.0088 | 0.0111 | 0.0092 | 0.72 |
| Re a | 0.8940 | 0.3907 | 0.0646 | 0.0043 | 0.0050 | 0.0063 | 0.0052 | 0.41 |
| Re a | 0.1743 | 0.8386 | 0.7110 | 0.0036 | 0.0051 | 0.0056 | 0.0048 | 0.38 |
| Re a | 0.5240 | 0.1172 | 0.5837 | 0.0038 | 0.0049 | 0.0055 | 0.0047 | 0.37 |
| Re a | 0.9108 | 0.3865 | 0.5756 | 0.0039 | 0.0048 | 0.0053 | 0.0047 | 0.37 |
| Re a | 0.2086 | 0.8260 | 0.2225 | 0.0043 | 0.0056 | 0.0064 | 0.0054 | 0.43 |
| Re a | 0.1942 | 0.0980 | 0.8942 | 0.0039 | 0.0047 | 0.0051 | 0.0046 | 0.36 |

| T (K) | Mean U of H | Mean U of Ho | Mean U of Re |
| --- | --- | --- | --- |
| 0 | 0.0199 | 0.0014 | 0.0009 |
| 100 | 0.0218 | 0.0036 | 0.0018 |
| 200 | 0.0254 | 0.0068 | 0.0033 |
| 300 | 0.0300 | 0.0101 | 0.0049 |
| 400 | 0.0352 | 0.0135 | 0.0065 |
| 600 | 0.0468 | 0.0201 | 0.0097 |
| 900 | 0.0655 | 0.0302 | 0.0145 |

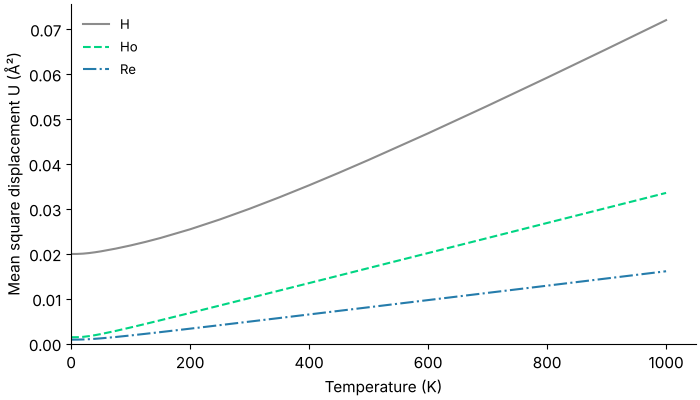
The harmonic mean square displacement along one direction in S4, averaged over directions and over each element's atoms. What remains at 0 K is zero-point motion.

#### The strongest X-ray line, worked through

For 1 1 2, d = 3.4067 Å, so 2θ = 26.14° and sin θ/λ = 0.1468 per Å. Each element's sum is over its atoms in the calculated cell of 46, and holds their phases and thermal factors.

| Element | f (electrons) | Sum, real part | Imaginary part |
| --- | --- | --- | --- |
| H | 0.72 | 2.607 | −1.263 |
| Ho | 59.39 | −3.651 | 1.016 |
| Re | 67.36 | −2.457 | 0.904 |

Adding f times each sum gives |F| = 399.0 electrons. The line's strength is |F|² times the number of equivalent reflections, 2, times the Lorentz and polarisation factor (1 + cos²2θ)/(sin²θ·cos θ) = 36.3. Neutrons have the same form without the factor 1 + cos²2θ.

#### Lines

From 2θ = 3.1° to 70°, 260 distinct reflections reach 1% of the strongest for X-rays or for neutrons. These are the 150 strongest. Reflections that overlap are listed apart.

| h k l | d (Å) | 2θ (°) | Equivalents | X-ray F (electrons) | X-ray strength (strongest = 100) | Neutron F (fm) | Neutron strength (strongest = 100) |
| --- | --- | --- | --- | --- | --- | --- | --- |
| 0 0 1 | 8.9573 | 9.87 | 2 | 94.0 | 41.0 | 12.8 | 19.9 |
| 0 1 1 | 6.9159 | 12.79 | 2 | 95.7 | 25.1 | 13.2 | 12.6 |
| 0 1 −1 | 5.2937 | 16.73 | 2 | 62.4 | 6.2 | 4.5 | 0.9 |
| 1 0 0 | 4.6053 | 19.26 | 2 | 59.3 | 4.2 | 8.0 | 2.0 |
| 1 1 0 | 4.5110 | 19.66 | 2 | 34.6 | 1.4 | 13.0 | 5.2 |
| 1 1 1 | 4.2566 | 20.85 | 2 | 146.9 | 21.8 | 19.5 | 10.5 |
| 1 0 −1 | 4.1295 | 21.50 | 2 | 66.8 | 4.2 | 7.8 | 1.6 |
| 1 0 1 | 4.0626 | 21.86 | 2 | 131.8 | 15.9 | 19.8 | 9.8 |
| 0 2 1 | 4.0483 | 21.94 | 2 | 90.3 | 7.4 | 7.2 | 1.3 |
| 0 2 0 | 3.9737 | 22.36 | 2 | 270.4 | 63.7 | 46.8 | 52.7 |
| 1 1 −1 | 3.8343 | 23.18 | 2 | 72.8 | 4.3 | 6.7 | 1.0 |
| 1 −1 0 | 3.6078 | 24.66 | 2 | 116.8 | 9.7 | 24.3 | 11.8 |
| 0 1 −2 | 3.5253 | 25.24 | 2 | 89.6 | 5.4 | 17.8 | 6.0 |
| 1 2 1 | 3.5038 | 25.40 | 2 | 133.9 | 12.0 | 17.9 | 6.0 |
| 1 2 0 | 3.4753 | 25.61 | 2 | 97.6 | 6.2 | 18.4 | 6.3 |
| 0 2 2 | 3.4579 | 25.74 | 2 | 57.3 | 2.1 | 16.0 | 4.7 |
| 1 1 2 | 3.4067 | 26.14 | 2 | 399.0 | 100.0 | 65.1 | 75.5 |
| 1 0 −2 | 3.2435 | 27.48 | 2 | 387.0 | 84.6 | 66.3 | 71.0 |
| 1 −1 1 | 3.2001 | 27.86 | 2 | 109.5 | 6.6 | 10.4 | 1.7 |
| 1 0 2 | 3.1790 | 28.05 | 2 | 272.1 | 40.1 | 53.7 | 44.8 |
| 1 2 2 | 3.0854 | 28.91 | 2 | 174.8 | 15.5 | 39.6 | 23.0 |
| 0 1 3 | 3.0738 | 29.03 | 2 | 132.4 | 8.8 | 18.1 | 4.8 |
| −1 1 2 | 3.0157 | 29.60 | 2 | 259.9 | 32.6 | 51.4 | 37.1 |
| 1 1 −2 | 2.9904 | 29.85 | 2 | 253.1 | 30.3 | 51.4 | 36.5 |
| 0 0 3 | 2.9858 | 29.90 | 2 | 106.3 | 5.3 | 17.1 | 4.0 |
| 0 2 3 | 2.7611 | 32.40 | 2 | 150.5 | 9.0 | 21.0 | 5.2 |
| 1 −2 0 | 2.6903 | 33.28 | 2 | 205.1 | 15.8 | 38.7 | 16.9 |
| 1 3 1 | 2.6785 | 33.43 | 2 | 132.6 | 6.5 | 19.6 | 4.3 |
| 1 1 3 | 2.6531 | 33.76 | 2 | 77.4 | 2.2 | 19.1 | 4.0 |
| 0 3 0 | 2.6491 | 33.81 | 2 | 463.6 | 77.8 | 75.1 | 61.8 |
| 0 2 −2 | 2.6468 | 33.84 | 2 | 176.0 | 11.2 | 31.2 | 10.6 |
| 1 −1 2 | 2.6407 | 33.92 | 2 | 397.9 | 56.9 | 73.8 | 59.3 |
| 0 3 2 | 2.5992 | 34.48 | 2 | 161.1 | 9.0 | 31.2 | 10.3 |
| 1 3 0 | 2.5983 | 34.49 | 2 | 154.7 | 8.3 | 38.2 | 15.4 |
| 0 1 −3 | 2.5805 | 34.74 | 2 | 159.0 | 8.6 | 24.0 | 6.0 |
| 1 2 3 | 2.5519 | 35.14 | 2 | 56.7 | 1.1 | 19.8 | 4.0 |
| 1 3 2 | 2.5352 | 35.38 | 2 | 491.6 | 79.2 | 94.6 | 90.2 |
| −1 2 2 | 2.5277 | 35.49 | 2 | 459.7 | 68.8 | 76.3 | 58.3 |
| 1 2 −2 | 2.4980 | 35.92 | 2 | 475.2 | 71.6 | 76.9 | 57.9 |
| 1 −2 1 | 2.4516 | 36.63 | 2 | 181.6 | 10.0 | 24.1 | 5.5 |
| 2 1 0 | 2.3786 | 37.79 | 2 | 493.6 | 69.1 | 92.1 | 75.7 |
| 1 1 −3 | 2.3534 | 38.21 | 2 | 107.3 | 3.2 | 21.4 | 4.0 |
| 2 1 1 | 2.3327 | 38.56 | 2 | 78.9 | 1.7 | 30.8 | 8.2 |
| 0 1 4 | 2.3206 | 38.77 | 2 | 510.3 | 69.8 | 108.3 | 100.0 |
| 0 3 3 | 2.3053 | 39.04 | 2 | 91.2 | 2.2 | 29.1 | 7.2 |
| 2 0 0 | 2.3026 | 39.09 | 2 | 135.0 | 4.8 | 17.0 | 2.4 |
| 2 0 −1 | 2.2410 | 40.21 | 2 | 147.9 | 5.4 | 24.9 | 4.9 |
| −1 2 3 | 2.2190 | 40.62 | 2 | 107.1 | 2.8 | 28.1 | 6.2 |
| 2 1 2 | 2.1530 | 41.93 | 2 | 176.1 | 7.0 | 51.3 | 19.5 |
| 1 −2 2 | 2.1343 | 42.31 | 2 | 266.7 | 15.7 | 49.1 | 17.6 |
| 0 2 −3 | 2.1328 | 42.34 | 2 | 141.2 | 4.4 | 35.9 | 9.4 |
| 2 2 2 | 2.1283 | 42.44 | 2 | 155.8 | 5.3 | 40.5 | 11.9 |
| 1 1 4 | 2.1181 | 42.65 | 2 | 137.4 | 4.1 | 36.2 | 9.4 |
| 1 2 4 | 2.0989 | 43.06 | 2 | 135.8 | 3.9 | 32.7 | 7.5 |
| 1 −3 0 | 2.0799 | 43.48 | 2 | 81.9 | 1.4 | 28.0 | 5.5 |
| 2 −1 0 | 2.0756 | 43.57 | 2 | 257.3 | 13.7 | 64.7 | 29.0 |
| 2 0 −2 | 2.0648 | 43.81 | 2 | 157.8 | 5.1 | 35.5 | 8.6 |
| −1 3 2 | 2.0640 | 43.83 | 2 | 230.2 | 10.8 | 52.3 | 18.7 |
| −2 1 1 | 2.0618 | 43.88 | 2 | 125.9 | 3.2 | 26.5 | 4.8 |
| 1 2 −3 | 2.0568 | 43.99 | 2 | 86.3 | 1.5 | 38.7 | 10.2 |
| 0 3 −2 | 2.0555 | 44.02 | 2 | 90.1 | 1.6 | 52.4 | 18.7 |
| 2 1 −2 | 2.0520 | 44.10 | 2 | 134.5 | 3.6 | 37.3 | 9.4 |
| 1 4 2 | 2.0507 | 44.13 | 2 | 194.8 | 7.6 | 26.7 | 4.8 |
| 1 3 −2 | 2.0397 | 44.38 | 2 | 212.1 | 8.9 | 26.4 | 4.7 |
| 2 0 2 | 2.0313 | 44.57 | 2 | 60.6 | 0.7 | 28.6 | 5.5 |
| 1 0 −4 | 2.0300 | 44.60 | 2 | 82.5 | 1.3 | 28.0 | 5.2 |
| −1 1 4 | 2.0295 | 44.61 | 2 | 95.8 | 1.8 | 35.5 | 8.4 |
| 0 1 −4 | 2.0211 | 44.81 | 2 | 247.9 | 11.9 | 49.0 | 15.8 |
| 1 4 0 | 2.0199 | 44.84 | 2 | 61.9 | 0.7 | 34.1 | 7.7 |
| 2 3 0 | 2.0079 | 45.12 | 2 | 309.6 | 18.3 | 57.1 | 21.2 |
| 1 0 4 | 1.9981 | 45.35 | 2 | 97.9 | 1.8 | 33.9 | 7.4 |
| 0 3 4 | 1.9871 | 45.62 | 2 | 295.8 | 16.3 | 46.0 | 13.5 |
| 0 4 0 | 1.9868 | 45.62 | 2 | 244.0 | 11.1 | 87.9 | 49.4 |
| 2 −1 1 | 1.9845 | 45.68 | 2 | 55.3 | 0.6 | 31.2 | 6.2 |
| 2 3 2 | 1.9708 | 46.02 | 2 | 61.6 | 0.7 | 45.9 | 13.2 |
| −2 1 2 | 1.9488 | 46.56 | 2 | 76.9 | 1.1 | 28.3 | 5.0 |
| 2 2 3 | 1.9236 | 47.21 | 2 | 74.0 | 0.9 | 28.7 | 5.0 |
| 2 1 3 | 1.9153 | 47.43 | 2 | 121.2 | 2.5 | 32.2 | 6.2 |
| −1 3 3 | 1.9107 | 47.55 | 2 | 99.9 | 1.7 | 37.5 | 8.4 |
| −1 2 4 | 1.9084 | 47.61 | 2 | 69.7 | 0.8 | 37.1 | 8.2 |
| 0 4 3 | 1.9006 | 47.82 | 2 | 95.4 | 1.5 | 35.5 | 7.4 |
| 2 3 −1 | 1.8874 | 48.18 | 2 | 110.5 | 2.0 | 37.4 | 8.2 |
| 2 0 −3 | 1.8414 | 49.46 | 2 | 38.1 | 0.2 | 27.0 | 4.1 |
| 0 4 −1 | 1.8401 | 49.50 | 2 | 29.1 | 0.1 | 30.6 | 5.2 |
| −2 2 1 | 1.8166 | 50.18 | 2 | 57.5 | 0.5 | 43.6 | 10.3 |
| 2 1 −3 | 1.8100 | 50.38 | 2 | 22.8 | 0.1 | 34.3 | 6.4 |
| 2 −2 0 | 1.8039 | 50.56 | 2 | 344.8 | 17.5 | 22.5 | 2.7 |
| −2 1 3 | 1.7781 | 51.34 | 2 | 40.5 | 0.2 | 27.4 | 3.9 |
| 0 3 −3 | 1.7646 | 51.77 | 2 | 84.5 | 1.0 | 41.3 | 8.8 |
| 0 2 −4 | 1.7627 | 51.83 | 2 | 359.7 | 18.0 | 35.6 | 6.5 |
| 2 4 0 | 1.7377 | 52.63 | 2 | 330.9 | 14.7 | 44.4 | 9.9 |
| 0 4 4 | 1.7290 | 52.91 | 2 | 345.5 | 15.9 | 29.1 | 4.2 |
| 1 2 −4 | 1.7215 | 53.16 | 2 | 96.7 | 1.2 | 39.6 | 7.8 |
| 2 2 4 | 1.7033 | 53.77 | 2 | 352.3 | 15.9 | 56.1 | 15.3 |
| 1 5 1 | 1.6897 | 54.24 | 2 | 102.5 | 1.3 | 37.5 | 6.7 |
| 1 3 5 | 1.6813 | 54.54 | 2 | 56.0 | 0.4 | 44.7 | 9.5 |
| 1 0 −5 | 1.6810 | 54.55 | 2 | 158.5 | 3.1 | 32.6 | 5.1 |
| 2 1 4 | 1.6798 | 54.59 | 2 | 205.0 | 5.2 | 59.8 | 16.9 |
| 2 4 3 | 1.6654 | 55.10 | 2 | 91.5 | 1.0 | 30.4 | 4.3 |
| 0 4 −2 | 1.6614 | 55.25 | 2 | 157.1 | 3.0 | 55.2 | 14.2 |
| 2 3 4 | 1.6516 | 55.60 | 2 | 27.9 | 0.1 | 49.9 | 11.5 |
| −1 2 5 | 1.6418 | 55.96 | 2 | 69.7 | 0.6 | 31.7 | 4.6 |
| 1 5 0 | 1.6357 | 56.19 | 2 | 164.6 | 3.1 | 32.3 | 4.7 |
| 2 0 −4 | 1.6217 | 56.72 | 2 | 412.1 | 19.3 | 89.7 | 35.9 |
| 2 −2 2 | 1.6000 | 57.56 | 2 | 213.7 | 5.0 | 33.8 | 5.0 |
| −2 1 4 | 1.5927 | 57.85 | 2 | 113.1 | 1.4 | 39.0 | 6.6 |
| 0 5 0 | 1.5895 | 57.98 | 2 | 200.3 | 4.3 | 68.0 | 20.0 |
| 2 0 4 | 1.5895 | 57.98 | 2 | 259.1 | 7.3 | 9.6 | 0.4 |
| 2 1 −4 | 1.5852 | 58.15 | 2 | 104.2 | 1.2 | 48.1 | 9.9 |
| −2 3 2 | 1.5509 | 59.56 | 2 | 200.8 | 4.1 | 21.1 | 1.8 |
| 2 4 4 | 1.5427 | 59.91 | 2 | 343.1 | 11.8 | 54.5 | 12.2 |
| 3 2 2 | 1.5236 | 60.74 | 2 | 367.9 | 13.2 | 52.7 | 11.1 |
| 3 1 2 | 1.5083 | 61.42 | 2 | 147.4 | 2.1 | 37.1 | 5.4 |
| −2 2 4 | 1.5079 | 61.44 | 2 | 276.9 | 7.3 | 46.5 | 8.5 |
| 2 5 0 | 1.4974 | 61.92 | 2 | 231.8 | 5.0 | 9.5 | 0.4 |
| 2 2 −4 | 1.4952 | 62.02 | 2 | 281.6 | 7.4 | 22.0 | 1.9 |
| 0 5 4 | 1.4949 | 62.03 | 2 | 232.5 | 5.0 | 15.9 | 1.0 |
| 1 2 6 | 1.4929 | 62.12 | 2 | 338.1 | 10.6 | 54.2 | 11.4 |
| 3 1 −2 | 1.4785 | 62.80 | 2 | 333.9 | 10.1 | 30.8 | 3.6 |
| 1 −4 2 | 1.4637 | 63.51 | 2 | 314.5 | 8.7 | 33.4 | 4.2 |
| 2 −1 4 | 1.4604 | 63.67 | 2 | 235.0 | 4.8 | 74.9 | 21.0 |
| −1 1 6 | 1.4504 | 64.16 | 2 | 329.0 | 9.3 | 49.5 | 9.1 |
| 3 −1 0 | 1.4408 | 64.64 | 2 | 222.2 | 4.2 | 71.0 | 18.5 |
| −1 5 2 | 1.4342 | 64.97 | 2 | 355.6 | 10.6 | 58.5 | 12.5 |
| 1 5 −2 | 1.4206 | 65.67 | 2 | 373.5 | 11.4 | 68.6 | 16.9 |
| 1 6 2 | 1.4182 | 65.80 | 2 | 379.7 | 11.8 | 47.2 | 8.0 |
| 3 4 1 | 1.4179 | 65.81 | 2 | 66.1 | 0.4 | 34.1 | 4.2 |
| 1 0 6 | 1.4118 | 66.13 | 2 | 214.8 | 3.7 | 45.4 | 7.3 |
| 3 −1 1 | 1.4079 | 66.34 | 2 | 128.5 | 1.3 | 37.9 | 5.1 |
| 2 5 4 | 1.4066 | 66.41 | 2 | 204.6 | 3.4 | 57.3 | 11.6 |
| 3 4 2 | 1.4028 | 66.61 | 2 | 305.2 | 7.4 | 63.3 | 14.1 |
| 0 1 −6 | 1.4019 | 66.66 | 2 | 176.8 | 2.5 | 63.9 | 14.4 |
| −3 1 2 | 1.3990 | 66.82 | 2 | 242.5 | 4.6 | 39.2 | 5.4 |
| 3 4 0 | 1.3981 | 66.86 | 2 | 179.3 | 2.5 | 38.3 | 5.1 |
| 1 −5 0 | 1.3973 | 66.91 | 2 | 263.4 | 5.5 | 44.1 | 6.8 |
| 2 −3 2 | 1.3972 | 66.91 | 2 | 177.6 | 2.5 | 42.3 | 6.2 |
| −2 3 4 | 1.3906 | 67.27 | 2 | 288.4 | 6.5 | 72.7 | 18.4 |
| 0 5 −2 | 1.3873 | 67.45 | 2 | 233.1 | 4.2 | 35.4 | 4.3 |
| 1 4 6 | 1.3837 | 67.66 | 2 | 324.7 | 8.1 | 45.6 | 7.2 |
| 1 −3 4 | 1.3826 | 67.72 | 2 | 162.5 | 2.0 | 36.5 | 4.6 |
| 0 4 6 | 1.3805 | 67.83 | 2 | 187.2 | 2.7 | 46.8 | 7.5 |
| 2 3 −4 | 1.3758 | 68.10 | 2 | 293.2 | 6.5 | 70.8 | 17.1 |
| 3 3 −2 | 1.3728 | 68.27 | 2 | 317.8 | 7.6 | 62.6 | 13.3 |
| 0 6 2 | 1.3721 | 68.31 | 2 | 197.9 | 3.0 | 44.5 | 6.7 |
| 1 1 −6 | 1.3655 | 68.68 | 2 | 278.2 | 5.8 | 33.1 | 3.7 |
| −2 4 2 | 1.3614 | 68.92 | 2 | 213.1 | 3.4 | 38.8 | 5.0 |
| −1 3 6 | 1.3595 | 69.03 | 2 | 318.0 | 7.5 | 52.5 | 9.2 |
| 3 0 3 | 1.3542 | 69.34 | 2 | 161.2 | 1.9 | 41.7 | 5.8 |
| 3 −1 2 | 1.3457 | 69.84 | 2 | 295.0 | 6.3 | 40.4 | 5.4 |
| 2 −4 0 | 1.3452 | 69.87 | 2 | 232.0 | 3.9 | 47.7 | 7.5 |

### Limits

As a test, six supercells were drawn from the harmonic phonons' own distribution of displacements, with zero-point motion. This is the rms force that the harmonic constants miss in them, as a share of the whole, at the first of 100, 300 and 600 K where it passes 40%. A large share need not shift an element's mean frequency much.

| T (K) | All atoms of S4 | H | Ho | Re |
| --- | --- | --- | --- | --- |
| 100 | 35% | 35% | 50% | 35% |
| 600 | 48% | 50% | 69% | 40% |

Texture, absorption, anomalous scattering and diffuse scattering are left out. In S4 48% of the rms force at 600 K isn't harmonic, so its values at that temperature and above are rough. For Ho in S4 50% of the rms force isn't harmonic at 100 K, so that element's motion is rough from there. No separate long-range electric term is added to the phonons, so the splitting of longitudinal from transverse optical modes is missing at Γ and rough near it. Ordinary hydrogen gives neutrons a large incoherent background, and the deuteride's strengths would differ.
